# Simulated properties of AlAsXeO5, polymorph S16 (part 2 of 2)

The nominal charges in AlAsXeO5 are Al +3, As +5, Xe +2 and O -2. A structure search gave the polymorphs and their orderings their names. “The learned potential” is the interatomic potential of that search. PET-MAD and PET-OMat are open learned potentials, and are named wherever they're used. These logs supplement a report on the compound, whose other calculations supply the inputs that aren't derived here.

S9, an ordered state of polymorph S16, as relaxed in r²SCAN+rVV10 with no U, in fractional coordinates:
P1; a 5.537, b 9.591, c 25.086, α 90.0, β 90.0, γ 90.0
Al 0.830 0.824 0.517
Al 0.330 0.657 0.998
Al 0.830 0.823 0.133
Al 0.331 0.657 0.382
Al 0.330 0.324 0.517
Al 0.830 0.157 0.998
Al 0.330 0.323 0.133
Al 0.830 0.157 0.382
As 0.331 0.657 0.518
As 0.830 0.823 0.997
As 0.330 0.657 0.134
As 0.830 0.824 0.381
As 0.830 0.157 0.518
As 0.330 0.323 0.997
As 0.830 0.157 0.134
As 0.330 0.324 0.381
Xe 0.330 0.322 0.757
Xe 0.330 0.990 0.872
Xe 0.831 0.491 0.643
Xe 0.830 0.826 0.757
Xe 0.830 0.491 0.872
Xe 0.330 0.990 0.643
Xe 0.330 0.990 0.258
Xe 0.830 0.490 0.258
O 0.331 0.657 0.452
O 0.330 0.990 0.041
O 0.829 0.824 0.064
O 0.585 0.742 0.974
O 0.074 0.742 0.974
O 0.830 0.986 0.974
O 0.575 0.739 0.541
O 0.086 0.739 0.541
O 0.331 0.494 0.541
O 0.831 0.491 0.474
O 0.330 0.657 0.067
O 0.330 0.991 0.425
O 0.830 0.824 0.448
O 0.586 0.742 0.358
O 0.075 0.742 0.358
O 0.831 0.987 0.358
O 0.574 0.738 0.157
O 0.085 0.738 0.157
O 0.330 0.494 0.157
O 0.830 0.490 0.089
O 0.830 0.157 0.452
O 0.830 0.490 0.041
O 0.330 0.323 0.064
O 0.086 0.242 0.974
O 0.574 0.242 0.974
O 0.329 0.486 0.974
O 0.074 0.239 0.541
O 0.586 0.238 0.541
O 0.831 0.994 0.541
O 0.330 0.991 0.474
O 0.830 0.157 0.067
O 0.831 0.491 0.425
O 0.331 0.324 0.448
O 0.086 0.242 0.358
O 0.575 0.242 0.358
O 0.330 0.487 0.358
O 0.074 0.238 0.157
O 0.585 0.238 0.157
O 0.830 0.994 0.157
O 0.330 0.990 0.089
Al has 4 O at 1.73–1.74 Å; As has 4 O at 1.67 Å; O–O contacts of 1.21 Å.
By those neighbours, no two Al share an anion; no two As share an anion; no two Xe share an anion. All the bonds between cations and anions together form isolated groups and sheets.

A calculation below may use another cell or other axes, or relax the structure again.

## Native point defects in polymorph S16 of AlAsXeO₅

### The set-up

The host is state S9, which belongs to polymorph S16. Its space group is Pm, with 64 atoms in its smallest cell. The host is one of the relaxed structures that count as this polymorph.

Each defect is put in a supercell of 128 atoms, whose edges are 11.07, 11.07 and 25.09 Å and whose angles are 90.0°, 90.0° and 120.0°. A defect lies 11.07 Å from its nearest image. The supercell's vectors are the rows (1, −1, 0), (1, 1, 0) and (0, 0, 1) in the small cell's. The cell is held at the perfect crystal's size and shape, as suits a dilute defect, and all the atoms move, with no symmetry imposed.

The energies are from VASP in r²SCAN+rVV10, with plane waves to 420 eV and lighter PAW datasets than the crystal's own relaxation had, as is usual for supercells. The supercell has one k-point, (0.188, 0.187, 0.500), chosen so that the waves of the shortest lattice vectors are small there, which is meant to average a defect level's dispersion. A second point, (0.230, 0.145, 0.000), is used to measure the error of that choice. VASP's output for the small cell, with these settings, ended as follows.

```
       N       E                     dE             d eps       ncg     rms          rms(c)
...
DAV:  16    -0.691735616107E+03    0.19681E-03   -0.81165E-04 10450   0.866E-02    0.856E-02
DAV:  17    -0.691735542534E+03    0.73573E-04   -0.64903E-04  8270   0.581E-02    0.298E-02
DAV:  18    -0.691735483609E+03    0.58924E-04   -0.51532E-05  5820   0.326E-02    0.258E-02
DAV:  19    -0.691735436106E+03    0.47503E-04   -0.56250E-05  6100   0.310E-02    0.120E-02
DAV:  20    -0.691735280198E+03    0.15591E-03   -0.15667E-04  6670   0.501E-02    0.235E-02
DAV:  21    -0.691735333669E+03   -0.53471E-04   -0.99542E-05  6305   0.337E-02    0.138E-02
DAV:  22    -0.691735365963E+03   -0.32294E-04   -0.18321E-05  5050   0.251E-02    0.517E-03
DAV:  23    -0.691735380418E+03   -0.14455E-04   -0.18225E-05  5350   0.257E-02
   1 F= -.69173538E+03 E0= -.69173538E+03  d E =-.393644E-17  mag=     0.0000

  free  energy   TOTEN  =      -691.73538042 eV
  energy  without entropy=     -691.73538042  energy(sigma->0) =     -691.73538042
```

The perfect supercell's runs took 99 min of wall time on 16 CPU cores. VASP's last iterations for it, and its energy in eV, were these.

```
       N       E                     dE             d eps       ncg     rms          rms(c)
DAV:   1    -0.138337095210E+04   -0.13834E+04   -0.14020E-03  1336   0.158E-01    0.411E-02
DAV:   2    -0.138337097965E+04   -0.27550E-04   -0.44930E-04   848   0.688E-02    0.449E-02
DAV:   3    -0.138337101715E+04   -0.37500E-04   -0.11005E-04   784   0.729E-02    0.463E-02
DAV:   4    -0.138337089510E+04    0.12205E-03   -0.20298E-04   832   0.683E-02
   1 F= -.13833709E+04 E0= -.13833709E+04  d E =-.657783E-40  mag=    -0.0000

  free  energy   TOTEN  =     -1383.37089510 eV
  energy  without entropy=    -1383.37089510  energy(sigma->0) =    -1383.37089510
```

With the second sampling of k, which measures the error of the first, it gave this.

```
   1 F= -.13833874E+04 E0= -.13833874E+04  d E =-.183919E-26  mag=     0.0000
```

Its levels round the gap, in eV, were these.

```
 spin component 1
 k-point     1 :       0.1880    0.1870    0.5000
  band No.  band energies     occupation
    363      -2.8926      1.00000
    364      -2.8765      1.00000
    365      -2.8690      1.00000
    366      -2.8611      1.00000
    367      -2.8564      1.00000
    368      -2.8531      1.00000
    369      -0.6214      0.00000
    370      -0.6181      0.00000
    371      -0.6125      0.00000
    372      -0.6101      0.00000
    373      -0.6072      0.00000
    374      -0.6046      0.00000
 spin component 2
 k-point     1 :       0.1880    0.1870    0.5000
  band No.  band energies     occupation
    363      -2.8925      1.00000
    364      -2.8766      1.00000
    365      -2.8690      1.00000
    366      -2.8610      1.00000
    367      -2.8564      1.00000
    368      -2.8532      1.00000
    369      -0.6256      0.00000
    370      -0.6200      0.00000
    371      -0.6166      0.00000
    372      -0.6112      0.00000
    373      -0.6110      0.00000
    374      -0.6053      0.00000
```

It printed this electrostatic potential at each atom, as an electron's energy in eV. Its atoms are O 1 to 80, Al 81 to 96, As 97 to 112 and Xe 113 to 128.

```
       1 -80.3833       2 -83.8091       3 -80.3709       4 -80.2425       5 -80.2663
       6 -80.2531       7 -80.2723       8 -80.2603       9 -80.2603      10 -83.8122
      11 -80.3322      12 -83.8071      13 -80.3474      14 -80.2474      15 -80.2570
      16 -80.2491      17 -80.2569      18 -80.2591      19 -80.2567      20 -83.8025
      21 -80.3777      22 -83.8037      23 -80.3599      24 -80.2444      25 -80.2625
      26 -80.2504      27 -80.2657      28 -80.2679      29 -80.2523      30 -83.8092
      31 -80.3435      32 -83.8113      33 -80.3512      34 -80.2509      35 -80.2550
      36 -80.2538      37 -80.2613      38 -80.2614      39 -80.2481      40 -83.8079
      41 -80.3692      42 -83.8003      43 -80.3603      44 -80.2403      45 -80.2584
      46 -80.2592      47 -80.2633      48 -80.2594      49 -80.2653      50 -83.8100
      51 -80.3303      52 -83.8049      53 -80.3414      54 -80.2512      55 -80.2566
      56 -80.2511      57 -80.2536      58 -80.2574      59 -80.2507      60 -83.8055
      61 -80.3768      62 -83.8050      63 -80.3673      64 -80.2460      65 -80.2721
      66 -80.2520      67 -80.2617      68 -80.2647      69 -80.2576      70 -83.8070
      71 -80.3418      72 -83.8091      73 -80.3468      74 -80.2517      75 -80.2563
      76 -80.2488      77 -80.2607      78 -80.2617      79 -80.2451      80 -83.7997
      81 -83.3127      82 -83.2991      83 -83.3069      84 -83.3103      85 -83.3125
      86 -83.3003      87 -83.3105      88 -83.3056      89 -83.3101      90 -83.2959
      91 -83.3083      92 -83.3067      93 -83.3120      94 -83.2991      95 -83.3127
      96 -83.3055      97 -62.2358      98 -62.2226      99 -62.2208     100 -62.2212
     101 -62.2359     102 -62.2274     103 -62.2205     104 -62.2215     105 -62.2343
     106 -62.2244     107 -62.2176     108 -62.2215     109 -62.2352     110 -62.2277
     111 -62.2209     112 -62.2209     113   3.5333     114   3.5476     115   3.5472
     116   3.5389     117   3.5433     118   3.5506     119   3.5775     120   3.5759
     121   3.5353     122   3.5481     123   3.5476     124   3.5379     125   3.5433
     126   3.5492     127   3.5800     128   3.5737
```

With these settings the largest force in the small cell was 1.338 eV/Å, so its atoms were relaxed again, which left 0.009 eV/Å on a 4×3×1 mesh. All the work on the small cell took 102 min of wall time on 60 CPU cores. The perfect supercell's energy is −1383.3709 eV, or −10.8076 eV per atom, against −691.7354/64 = −10.8084 from the small cell on that mesh. Defects are compared with the perfect supercell, and the second sampling shows how much of that difference cancels. The ions' moments start with 4 O up and 4 O down in the cell of 64 atoms, an order taken from the study of its magnetism. No Hubbard term is added.

A defect's formation energy is

E_f = E_defect − E_perfect + E_corr − Σ n_i μ_i + q (E_v + E_F),

where n_i atoms of element i are added from a reservoir at the chemical potential μ_i, q is the defect's charge, E_v is the top of the valence band, E_F is the Fermi level above it, and E_corr removes what the charge owes to the cell's finite size. The sections that follow find each term.

### The band edges and the screening

These are the small cell's levels, in eV, at the k-points that hold the valence band's top and the conduction band's bottom.

```
 spin component 1
 k-point     2 :       0.2500    0.0000    0.0000
  band No.  band energies     occupation
    181      -2.9600      1.00000
    182      -2.8621      1.00000
    183      -2.8577      1.00000
    184      -2.8573      1.00000
    185      -0.6047      0.00000
    186      -0.6045      0.00000
    187      -0.6031      0.00000

 spin component 2
 k-point     6 :       0.5000    0.3333    0.0000
  band No.  band energies     occupation
    182      -2.8814      1.00000
    183      -2.8785      1.00000
    184      -2.8783      1.00000
    185      -0.6306      0.00000
    186      -0.6284      0.00000
    187      -0.5990      0.00000
    188      -0.5962      0.00000
```

In the small cell the valence band's top is at −2.857 eV and the conduction band's bottom at −0.631 eV, from the cell's mean electrostatic potential. That is a gap of 2.23 eV, against 2.36 eV with the fuller PAW datasets and cutoff of the crystal's own relaxation, where the spins were also parallel.

The edges aren't shifted to a hybrid functional's here, so E_v = −2.857 eV and the gap of 2.23 eV are those of r²SCAN+rVV10. The calculation of the optical properties, which has its error bar, gave this polymorph an HSE06 gap of 3.57 eV, 1.34 eV wider than the one used here. So a level's distance from an edge may be off by about that much, and the free carriers are probably overcounted.

A charged defect is screened by both the electrons and the relaxed ions, so its correction needs the static permittivity.

DFT gave this polymorph's dielectric response for other orderings, so its mean over directions stands in for the tensor, and its principal values are 3.4, 3.4 and 3.4.

| Static permittivity | x | y | z |
|---|---|---|---|
| x | 3.40 | 0.00 | 0.00 |
| y | 0.00 | 3.40 | 0.00 |
| z | 0.00 | 0.00 | 3.40 |

### The chemical potentials

The potentials must add up to the crystal's energy, and mustn't be so high that another phase would grow instead. From the competing phases that the structure search had relaxed in its learned potential, those that bound this region were picked, with the pure elements, and calculated with the supercells' settings. Each takes the form that that potential puts lowest at 0 K, or a nearly equal one, so molecular elements are solids or lone molecules with no thermal energy. A phase whose cell had already been relaxed in DFT, for the crystal's stability, keeps that cell, and only its atoms move.

VASP's last line for each phase is this, with the cell that it's for.

```
Xe1             1 F= -.23523817E+02 E0= -.23523817E+02  d E =-.166994E-30
O6Al4           1 F= -.95180504E+02 E0= -.95180504E+02  d E =-.672310E-20
As8O20          1 F= -.26675028E+03 E0= -.26675028E+03  d E =-.104981E-25
Al1             1 F= -.66687393E+01 E0= -.66677537E+01  d E =-.197128E-02
As2             1 F= -.29191926E+02 E0= -.29191581E+02  d E =-.689278E-03
O12Al3As3       1 F= -.17237841E+03 E0= -.17237841E+03  d E =-.427484E-23
O2              1 F= -.11352063E+02 E0= -.11352063E+02  d E =-.307837E-23  mag=     2.0000
```

A phase's energy is its E0 over its atoms, and its formation energy is that less the pure elements' in the same proportions. For the crystal that is −10.8084 − (0.1250 × (−6.6678) + 0.1250 × (−14.5958) + 0.1250 × (−23.5238) + 0.6250 × (−5.6760)) = −1.662 eV per atom.

| Phase | Space group | Energy (eV/atom) | Formation energy (eV/atom) | In the learned potential | Source | Wall time |
|---|---|---|---|---|---|---|
| Xe | Fm-3m | −23.5238 | 0.000 | 0.000 | DFT | 22 s on 16 CPU cores, with the cell held |
| Al₂O₃ | R-3c | −9.5181 | −3.445 | −3.459 | DFT | 1 min on 16 CPU cores, with the cell held |
| As₂O₅ | P2_12_12_1 | −9.5268 | −1.302 | −1.311 | DFT | 49 min on 60 CPU cores, with the cell's relaxation |
| Al | Fm-3m | −6.6678 | 0.000 | 0.000 | DFT | 2 min on 16 CPU cores, with the cell's relaxation |
| As | R-3m | −14.5958 | 0.000 | 0.000 | DFT | 6 min on 16 CPU cores, with the cell's relaxation |
| AlAsO₄ | P3_121 | −9.5766 | −2.249 | −2.300 | DFT | 2 min on 60 CPU cores, with the cell held |
| O | a lone molecule | −5.6760 | 0.000 | 0.000 | DFT | 9 min on 16 CPU cores, with the cell held |
| AlAsXeO₅ | Pm | −10.8084 | −1.662 |  | DFT |  |

With these settings the crystal lies 24 meV per atom above a mixture of Xe, AlAsO₄ and O, so no chemical potentials make it stable. A choice has to be made, and the one made here is to raise every other phase by those 24 meV per atom. The crystal then just touches that mixture, and the potentials can move only as far as the mixture's own can. This describes a metastable crystal that is kept from splitting, and a potential can exceed its pure element's by that much.

Writing Δμ for a potential less the pure element's, the crystal requires 0.1250 Δμ(Al) + 0.1250 Δμ(As) + 0.1250 Δμ(Xe) + 0.6250 Δμ(O) = −1.662 eV. The region's corners are these, in eV.

| Δμ(Al) | Δμ(As) | Δμ(Xe) | Δμ(O) | Phases that it touches |
|---|---|---|---|---|
| −8.91 | −4.53 | 0.02 | 0.02 | Xe, As₂O₅, AlAsO₄, O |
| −8.59 | −4.85 | 0.02 | 0.02 | Xe, Al₂O₃, AlAsO₄, O |

Two conditions are followed in full, each the mean of the corners at one extreme. As-rich, where the crystal touches Xe, As₂O₅, AlAsO₄ and O, has Δμ = −8.91 eV for Al, −4.53 eV for As, 0.02 eV for Xe and 0.02 eV for O. As-poor, where the crystal touches Xe, Al₂O₃, AlAsO₄ and O, has Δμ = −8.59 eV for Al, −4.85 eV for As, 0.02 eV for Xe and 0.02 eV for O.

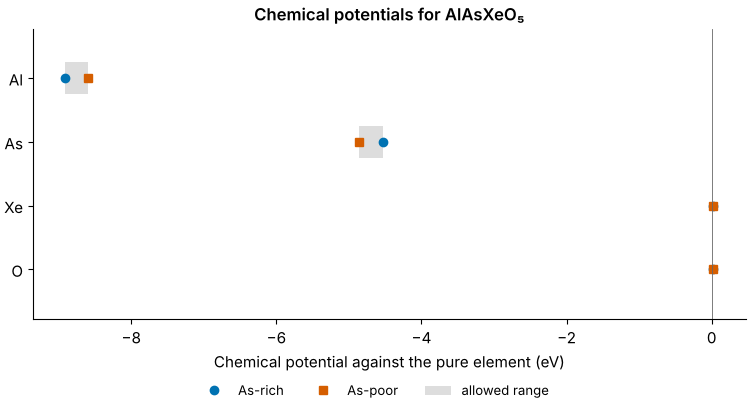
The range over which each element's chemical potential can vary, and its values under the two conditions that are used. The ranges aren't independent, since the potentials must add up to the crystal's own energy.

### Choosing each defect's site

The small cell has 56 distinct sites, and the widest corners of the atoms' Voronoi cells give 8 distinct voids. Its vectors are (5.537, 0.000, −0.001), (0.001, 9.591, −0.002) and (0.006, 0.002, 25.086) Å.

| Site | Fractional coordinates | In the small cell | Nearest atom (Å) |
|---|---|---|---|
| Al1 | 0.831 0.176 0.483 | 1 |  |
| Al2 | 0.330 0.343 0.002 | 1 |  |
| Al3 | 0.830 0.177 0.867 | 1 |  |
| Al4 | 0.331 0.343 0.618 | 1 |  |
| Al5 | 0.331 0.676 0.483 | 1 |  |
| Al6 | 0.830 0.843 0.002 | 1 |  |
| Al7 | 0.330 0.677 0.867 | 1 |  |
| Al8 | 0.831 0.843 0.618 | 1 |  |
| As1 | 0.331 0.343 0.482 | 1 |  |
| As2 | 0.830 0.177 0.003 | 1 |  |
| As3 | 0.330 0.343 0.866 | 1 |  |
| As4 | 0.831 0.176 0.619 | 1 |  |
| As5 | 0.831 0.843 0.482 | 1 |  |
| As6 | 0.330 0.677 0.003 | 1 |  |
| As7 | 0.830 0.843 0.866 | 1 |  |
| As8 | 0.331 0.676 0.618 | 1 |  |
| Xe1 | 0.330 0.678 0.242 | 1 |  |
| Xe2 | 0.330 0.010 0.127 | 1 |  |
| Xe3 | 0.831 0.509 0.357 | 1 |  |
| Xe4 | 0.830 0.175 0.243 | 1 |  |
| Xe5 | 0.830 0.509 0.128 | 1 |  |
| Xe6 | 0.331 0.010 0.357 | 1 |  |
| Xe7 | 0.330 0.010 0.742 | 1 |  |
| Xe8 | 0.830 0.510 0.742 | 1 |  |
| O1 | 0.331 0.343 0.548 | 1 |  |
| O2 | 0.330 0.010 0.959 | 1 |  |
| O3 | 0.830 0.177 0.936 | 1 |  |
| O4 | 0.586 0.258 0.026 | 2 |  |
| O5 | 0.830 0.014 0.026 | 1 |  |
| O6 | 0.575 0.261 0.459 | 2 |  |
| O7 | 0.331 0.506 0.459 | 1 |  |
| O8 | 0.831 0.509 0.526 | 1 |  |
| O9 | 0.330 0.343 0.933 | 1 |  |
| O10 | 0.331 0.010 0.574 | 1 |  |
| O11 | 0.831 0.176 0.552 | 1 |  |
| O12 | 0.587 0.258 0.642 | 2 |  |
| O13 | 0.831 0.013 0.642 | 1 |  |
| O14 | 0.574 0.262 0.843 | 2 |  |
| O15 | 0.330 0.506 0.843 | 1 |  |
| O16 | 0.830 0.510 0.911 | 1 |  |
| O17 | 0.831 0.843 0.548 | 1 |  |
| O18 | 0.830 0.510 0.959 | 1 |  |
| O19 | 0.330 0.677 0.936 | 1 |  |
| O20 | 0.086 0.758 0.026 | 2 |  |
| O21 | 0.330 0.514 0.026 | 1 |  |
| O22 | 0.075 0.761 0.459 | 2 |  |
| O23 | 0.832 0.006 0.459 | 1 |  |
| O24 | 0.331 0.009 0.526 | 1 |  |
| O25 | 0.830 0.843 0.933 | 1 |  |
| O26 | 0.831 0.510 0.574 | 1 |  |
| O27 | 0.331 0.676 0.552 | 1 |  |
| O28 | 0.086 0.758 0.642 | 2 |  |
| O29 | 0.331 0.513 0.642 | 1 |  |
| O30 | 0.074 0.762 0.843 | 2 |  |
| O31 | 0.830 0.006 0.843 | 1 |  |
| O32 | 0.330 0.010 0.911 | 1 |  |
| void 1 | 0.330 0.344 0.186 | 1 | 3.51 |
| void 2 | 0.330 0.342 0.299 | 1 | 3.51 |
| void 3 | 0.830 0.843 0.184 | 1 | 3.5 |
| void 4 | 0.831 0.843 0.301 | 1 | 3.5 |
| void 5 | 0.831 0.843 0.347 | 1 | 3.21 |
| void 6 | 0.830 0.843 0.136 | 1 | 3.21 |
| void 7 | 0.331 0.343 0.347 | 1 | 3.2 |
| void 8 | 0.330 0.343 0.136 | 1 | 3.2 |

Every vacancy, interstitial and antisite was first relaxed, shaken and neutral, in the potential PET-MAD, with the far atoms held, and the lowest site of each kind went on to DFT. Cations and anions were put on one another's sites only where their electronegativities are close. Such a potential knows no charge states, so a charged defect may prefer another site. The table gives the energy that it returned for each, in eV, with a star where the relaxation hadn't ended. The perfect supercell's was −789.726.

| Defect | Sites | Chosen |
|---|---|---|
| Al vacancy | Al1 −774.487*; Al2 −774.432; Al3 −774.605; Al4 −774.572; Al5 −774.471*; Al6 −774.426; Al7 −774.600*; Al8 −774.572 | Al3 |
| Al interstitial | void 1 −793.194*; void 2 −793.055*; void 3 −792.908*; void 4 −792.255*; void 5 −793.247*; void 6 −793.273*; void 7 −793.241*; void 8 −793.271* | void 6 |
| Al-on-As antisite | As1 −790.147; As2 −790.093*; As3 −790.380; As4 −790.339*; As5 −790.145; As6 −790.102; As7 −790.380; As8 −790.329* | As3 |
| Al-on-Xe antisite | Xe1 −792.055; Xe2 −793.604*; Xe3 −793.807*; Xe4 −792.058; Xe5 −793.614*; Xe6 −793.605*; Xe7 −794.473*; Xe8 −795.943* | Xe8 |
| As vacancy | As1 −776.882*; As2 −776.798*; As3 −776.876*; As4 −776.965*; As5 −776.271*; As6 −776.753*; As7 −776.984*; As8 −776.991* | As8 |
| As interstitial | void 1 −790.885*; void 2 −790.904*; void 3 −790.897; void 4 −790.827*; void 5 −790.808; void 6 −790.886*; void 7 −790.815; void 8 −790.909* | void 8 |
| As-on-Al antisite | Al1 −784.262; Al2 −784.232; Al3 −784.399; Al4 −784.402; Al5 −784.261; Al6 −784.230; Al7 −784.397; Al8 −784.404 | Al8 |
| As-on-Xe antisite | Xe1 −790.021*; Xe2 −790.448*; Xe3 −790.435*; Xe4 −790.043*; Xe5 −790.448*; Xe6 −790.449*; Xe7 −790.928; Xe8 −791.027* | Xe8 |
| Xe vacancy | Xe1 −789.584; Xe2 −789.601; Xe3 −789.597; Xe4 −789.588; Xe5 −789.602; Xe6 −789.596; Xe7 −789.784; Xe8 −789.784 | Xe7 |
| Xe interstitial | void 1 −789.448; void 2 −789.464; void 3 −789.447; void 4 −789.462; void 5 −789.469; void 6 −789.466; void 7 −789.471; void 8 −789.466 | void 7 |
| Xe-on-Al antisite | Al1 −772.064*; Al2 −772.026*; Al3 −773.050*; Al4 −773.030*; Al5 −772.067*; Al6 −772.712*; Al7 −771.990; Al8 −772.992* | Al3 |
| Xe-on-As antisite | As1 −773.947*; As2 −773.916*; As3 −773.947; As4 −773.931*; As5 −773.948*; As6 −773.924*; As7 −773.870*; As8 −773.963 | As8 |
| O vacancy | O1 −780.659; O2 −781.094; O3 −780.637; O4 −780.589; O5 −780.569; O6 −780.620; O7 −780.608; O8 −781.037; O9 −780.640; O10 −781.075; O11 −780.580; O12 −780.646; O13 −780.644; O14 −781.821*; O15 −780.686; O16 −781.105; O17 −780.657; O18 −781.140*; O19 −780.628; O20 −780.592; O21 −780.570; O22 −780.620; O23 −780.609; O24 −781.041; O25 −780.639; O26 −781.078; O27 −780.584; O28 −780.653; O29 −780.644; O30 −781.661*; O31 −780.686; O32 −781.103 | O14 |
| O interstitial | void 1 −789.984*; void 2 −790.247*; void 3 −792.217*; void 4 −790.243*; void 5 −790.166*; void 6 −789.759*; void 7 −789.577*; void 8 −790.222* | void 3 |

Together these 136 relaxations took 11 min of wall time on 60 CPU cores.

### How a charged supercell is read

A charged supercell has a neutralising background, and its charge meets its own images. The correction is that of Kumagai and Oba: the energy of a point charge's lattice in the permittivity above is taken away, and so is q times the constant by which the potential at the far atoms differs from that point charge's. The scatter about that constant, to which strain, shifted layers and any carrier held far from the defect also add, goes into the error bar. One thing is added to their method. A host atom whose potential misses the far atoms' median by over 1.5 V, and five times their median miss, has usually changed its charge or its bonds. So it and its nearest neighbours aren't counted among the far atoms.

Each defect's orbitals are measured from the perfect supercell's highest filled level, −2.853 eV, after aligning the two cells' mean potentials. Those well inside its gap, which ends at 2.23 eV on this scale, are listed, with the last filled and first empty ones. That highest level isn't E_v, since the supercell's one k-point misses the true band edges. In the same functional those lie at 0.00 and 2.22 eV on this scale. Atoms are numbered as in each supercell.

An orbital spans 1/Σw² atoms, where w are its shares in the atoms' spheres. The perfect supercell's highest filled and lowest empty orbitals span 8 and 4.2. A carrier counts as gone to a band if its orbital spans over 40% as many atoms as that band's, and lies no more than 0.35 eV into the gap from it. If the orbital closely resembles the band's own, twice that depth is allowed. An orbital that spans at most 12 atoms, and is centred within 3.2 Å of the defect, always counts as the defect's own. So does one that is mostly on a single ion, or whose band's edge is itself a level of single ions.

### The defects, one by one

Each energy's error bar adds these in quadrature, in this order: its change with the second sampling of k, the charge times the scatter of the far atoms' potentials, and the energy that the optimiser still expected to gain, or that of the last three steps where a large force was left. The sum goes up to the next 0.01 eV, unless it's within 0.003 eV of the one below, and is never under 0.01 eV. In VASP's lines F is the free energy and E0 the energy without smearing, which is the one used, and the count of steps starts again whenever the program did. Each defect's first charges were guessed from its ions' nominal charges or valence electrons, and go up to three steps towards neutral or just past it. The cheaper defects at least got a further charge where the last was stable and wouldn't repel another carrier, or lost a carrier to a band, and some a second start where two charges had relaxed to different structures. Where a cation can lose or gain a lone pair, a charge two away from the nominal one was also started that way, though its carriers may have ended elsewhere, as its orbitals show. A transition level's error bar is found in the same way, from the difference of its two states' changes with k and from their other parts, over the change of charge.

The nominal charges, +3 for Al, +5 for As, +2 for Xe and −2 for O, balance the formula and choose the charges and dopants that are tried. They needn't be the ions' real ones. Here they aren't: there is free, neutral Xe, with no neighbour within 4.2 Å. So a count of extra electrons or holes, or the name of donor or acceptor, is only formal, and a defect's natural charge may be missing.

#### The Al vacancy, on site Al3

##### Charge 0

VASP printed this energy after each step of the relaxation, in eV, and then these last iterations.

```
   1 F= -.13598448E+04 E0= -.13598448E+04  d E =-.418373E-13  mag=    -0.9935
   1 F= -.13577986E+04 E0= -.13577986E+04  d E =-.135780E+04  mag=     2.9980
   2 F= -.13616897E+04 E0= -.13616897E+04  d E =-.136169E+04  mag=     3.1305
   3 F= -.13602959E+04 E0= -.13602959E+04  d E =-.136030E+04  mag=     3.0093
   4 F= -.13620800E+04 E0= -.13620800E+04  d E =-.136208E+04  mag=     3.0028
   5 F= -.13619669E+04 E0= -.13619669E+04  d E =-.136197E+04  mag=     3.0006
   6 F= -.13622018E+04 E0= -.13622018E+04  d E =-.136220E+04  mag=     3.0013
   7 F= -.13621799E+04 E0= -.13621799E+04  d E =-.136218E+04  mag=     3.0022
   8 F= -.13622329E+04 E0= -.13622329E+04  d E =-.136223E+04  mag=     3.0002
   9 F= -.13622401E+04 E0= -.13622401E+04  d E =-.136224E+04  mag=     2.9992
  10 F= -.13622646E+04 E0= -.13622646E+04  d E =-.136226E+04  mag=     3.0004
  11 F= -.13622682E+04 E0= -.13622682E+04  d E =-.136227E+04  mag=     2.9996
  12 F= -.13622841E+04 E0= -.13622841E+04  d E =-.136228E+04  mag=     2.9990
  13 F= -.13622629E+04 E0= -.13622629E+04  d E =-.136226E+04  mag=     2.9979
  14 F= -.13622972E+04 E0= -.13622972E+04  d E =-.136230E+04  mag=     3.0005
  15 F= -.13622871E+04 E0= -.13622871E+04  d E =-.136229E+04  mag=     2.9999
  16 F= -.13623023E+04 E0= -.13623023E+04  d E =-.136230E+04  mag=     2.9989
  17 F= -.13623013E+04 E0= -.13623013E+04  d E =-.136230E+04  mag=     3.0005
  18 F= -.13623113E+04 E0= -.13623113E+04  d E =-.136231E+04  mag=     3.0002
  19 F= -.13622945E+04 E0= -.13622945E+04  d E =-.136229E+04  mag=     2.9985
  20 F= -.13623043E+04 E0= -.13623043E+04  d E =-.136230E+04  mag=     3.0004
  21 F= -.13622977E+04 E0= -.13622977E+04  d E =-.136230E+04  mag=     3.0003
  22 F= -.13623009E+04 E0= -.13623009E+04  d E =-.136230E+04  mag=     2.9994
  23 F= -.13622785E+04 E0= -.13622785E+04  d E =-.136228E+04  mag=     3.0004
  24 F= -.13623064E+04 E0= -.13623064E+04  d E =-.136231E+04  mag=     3.0000
  25 F= -.13622984E+04 E0= -.13622984E+04  d E =-.136230E+04  mag=     2.9999
   1 F= -.13622983E+04 E0= -.13622983E+04  d E =-.368530E-11  mag=     3.0000

       N       E                     dE             d eps       ncg     rms          rms(c)
DAV:   1    -0.136229865232E+04   -0.13623E+04   -0.35673E-03  2008   0.216E-01    0.107E-01
DAV:   2    -0.136229853309E+04    0.11922E-03   -0.82213E-04  1112   0.916E-02    0.807E-02
DAV:   3    -0.136229835680E+04    0.17630E-03   -0.38791E-04   944   0.988E-02    0.484E-02
DAV:   4    -0.136229831456E+04    0.42239E-04   -0.22972E-04   784   0.749E-02
   1 F= -.13622983E+04 E0= -.13622983E+04  d E =-.368530E-11  mag=     3.0000

  free  energy   TOTEN  =     -1362.29831456 eV
  energy  without entropy=    -1362.29831456  energy(sigma->0) =    -1362.29831456
```

It has 3 holes more than the nominal charges would give. It started from PET-MAD's structure, with the bonds round one or two ions bent to hold the extra charge, slightly shaken. In 27 steps F fell by 2.45 eV, E0 ended at −1362.2983 eV, and the largest force ended at 0.391 eV/Å. The cell's moment is 3.00 μB, against 0.00 without the defect. The relaxation and the second sampling of k took 203 min of wall time on 16 CPU cores.

Its atoms are O 1 to 80, Al 81 to 95, As 96 to 111 and Xe 112 to 127. These are the relaxed atoms nearest to the defect, and any others that moved far, with the moments that VASP found in their spheres.

| Atom | From the defect (Å) | Offset x, y, z (Å) | Moved (Å) | Moment (μB) |
|---|---|---|---|---|
| O3 | 1.68 | −0.01 0.00 1.68 | 0.04 | 0.01 |
| O58 | 1.78 | 1.60 0.53 −0.58 | 0.38 | −0.56 |
| O39 | 1.79 | −0.36 −1.65 −0.58 | 0.41 | −0.55 |
| O17 | 1.80 | −1.27 1.13 −0.58 | 0.39 | 0.55 |
| O20 | 2.78 | −0.23 2.75 0.36 | 0.90 | −0.61 |
| O80 | 2.80 | 2.50 −1.19 0.39 | 0.86 | 0.62 |
| O40 | 2.82 | −2.29 −1.59 0.38 | 0.86 | 0.61 |
| O22 | 3.01 | 0.06 2.59 1.53 | 1.01 | −0.77 |
| O2 | 3.02 | −2.29 −1.22 1.54 | 0.99 | 0.77 |
| O42 | 3.02 | 2.20 −1.37 1.56 | 0.99 | 0.78 |
| As110 | 3.26 | −0.12 −3.26 −0.01 | 0.15 | 0.01 |
| As106 | 3.26 | 2.88 1.52 −0.01 | 0.14 | 0.01 |
| As98 | 3.28 | −2.78 1.74 −0.01 | 0.14 | −0.01 |
| As97 | 3.35 | −0.01 0.00 3.35 | 0.05 | 0.00 |
| O57 | 4.50 | 4.35 0.97 −0.60 | 0.31 | 0.00 |
| O78 | 4.50 | −1.33 −4.26 −0.61 | 0.33 | 0.00 |
| O19 | 4.52 | −3.04 3.29 −0.60 | 0.34 | −0.01 |

On the way, 6 of the magnetic ions' moments turned over, so this energy also has that change of spin order in it.

VASP's levels round the last filled one were these, in eV.

```
 spin component 1
 k-point     1 :       0.1880    0.1870    0.5000
  band No.  band energies     occupation
    363      -2.8758      1.00000
    364      -2.8652      1.00000
    365      -2.8569      1.00000
    366      -2.8500      1.00000
    367      -2.6982      1.00000
    368      -2.6448      1.00000
    369      -1.7661      0.00000
    370      -1.7305      0.00000
    371      -1.0112      0.00000
    372      -0.8400      0.00000
    373      -0.7340      0.00000
    374      -0.7324      0.00000
 spin component 2
 k-point     1 :       0.1880    0.1870    0.5000
  band No.  band energies     occupation
    360      -2.8776      1.00000
    361      -2.8652      1.00000
    362      -2.8570      1.00000
    363      -2.8501      1.00000
    364      -2.7639      1.00000
    365      -2.6699      1.00000
    366      -1.7160      0.00000
    367      -1.0177      0.00000
    368      -1.0043      0.00000
    369      -0.8888      0.00000
    370      -0.7820      0.00000
    371      -0.7628      0.00000
```

The mean potential at the atoms differs from the perfect cell's so that +0.115 eV is added to each, and the perfect cell's highest filled level, −2.853 eV, is taken away. The shares are from VASP's projections on the atoms.

| Spin | Band | Level (eV) | Filling | Atoms spanned | Largest shares |
|---|---|---|---|---|---|
| up | 364 | 0.10 | 1.00 | 9.7 | Xe112 18%, Xe121 13%, Xe113 11% |
| up | 365 | 0.11 | 1.00 | 5.6 | Xe116 32%, Xe115 21%, Xe112 12% |
| up | 366 | 0.12 | 1.00 | 5.9 | Xe115 29%, Xe121 24%, Xe114 10% |
| up | 367 | 0.27 | 1.00 | 2.6 | O3 61%, O6 8%, O4 6% |
| up | 368 | 0.32 | 1.00 | 2.6 | O3 61%, O45 8%, O58 7% |
| up | 369 | 1.20 | 0.00 | 2.6 | O58 59%, O80 16%, O42 7% |
| up | 370 | 1.24 | 0.00 | 2.6 | O39 59%, O40 17%, O2 7% |
| up | 371 | 1.96 | 0.00 | 2.3 | O22 47%, O20 45%, O17 3% |
| down | 361 | 0.10 | 1.00 | 9.9 | Xe112 16%, Xe121 13%, Xe113 12% |
| down | 362 | 0.11 | 1.00 | 5.5 | Xe116 33%, Xe115 20%, Xe112 12% |
| down | 363 | 0.12 | 1.00 | 5.9 | Xe115 29%, Xe121 24%, Xe114 10% |
| down | 364 | 0.20 | 1.00 | 2.7 | O3 59%, O45 9%, O4 6% |
| down | 365 | 0.30 | 1.00 | 2.5 | O3 62%, O6 10%, O17 7% |
| down | 366 | 1.25 | 0.00 | 2.5 | O17 60%, O20 19%, O22 8% |
| down | 367 | 1.95 | 0.00 | 4.2 | O2 31%, O40 30%, O42 16% |
| down | 368 | 1.96 | 0.00 | 4.3 | O42 30%, O80 28%, O2 19% |
| down | 369 | 2.08 | 0.00 | 4.6 | O42 26%, O80 24%, O2 22% |

E_defect − E_perfect = −1362.2983 − (−1383.3709) = 21.073 eV.

With the second sampling of k the same atoms gave this.

```
   1 F= -.13623146E+04 E0= -.13623146E+04  d E =-.242931E-28  mag=     3.0000
```

There the difference is −1362.3146 − (−1383.3874) = 21.073 eV. The error bar is √(0.000² + 0.019²), which is rounded to 0.02 eV.

Against the pure elements, with E_F = 0, E_f = 21.073 + (−6.668) = 14.40 ± 0.02 eV. It becomes 14.40 + (−8.91) = 5.49 eV when As-rich and 14.40 + (−8.59) = 5.82 eV when As-poor.

##### Charge −1

VASP printed this energy after each step of the relaxation, in eV, and then these last iterations.

```
   1 F= -.13618993E+04 E0= -.13618972E+04  d E =-.412558E-02  mag=     2.2306
   1 F= -.13613207E+04 E0= -.13613207E+04  d E =-.136132E+04  mag=     2.0000
   2 F= -.13635797E+04 E0= -.13635766E+04  d E =-.136358E+04  mag=     2.1238
   3 F= -.13633578E+04 E0= -.13633578E+04  d E =-.136336E+04  mag=     2.0000
   4 F= -.13642714E+04 E0= -.13642698E+04  d E =-.136427E+04  mag=     2.0811
   5 F= -.13642906E+04 E0= -.13642906E+04  d E =-.136429E+04  mag=     2.0000
   6 F= -.13644109E+04 E0= -.13644109E+04  d E =-.136441E+04  mag=     2.0000
   7 F= -.13644293E+04 E0= -.13644293E+04  d E =-.136443E+04  mag=     2.0000
   8 F= -.13644733E+04 E0= -.13644733E+04  d E =-.136447E+04  mag=     2.0000
   9 F= -.13644554E+04 E0= -.13644554E+04  d E =-.136446E+04  mag=     2.0000
  10 F= -.13644356E+04 E0= -.13644356E+04  d E =-.136444E+04  mag=     2.0000
  11 F= -.13644925E+04 E0= -.13644925E+04  d E =-.136449E+04  mag=     2.0000
  12 F= -.13645100E+04 E0= -.13645100E+04  d E =-.136451E+04  mag=     2.0000
  13 F= -.13645241E+04 E0= -.13645241E+04  d E =-.136452E+04  mag=     2.0000
  14 F= -.13645178E+04 E0= -.13645178E+04  d E =-.136452E+04  mag=     2.0000
  15 F= -.13645359E+04 E0= -.13645359E+04  d E =-.136454E+04  mag=     2.0000
  16 F= -.13645272E+04 E0= -.13645272E+04  d E =-.136453E+04  mag=     2.0000
  17 F= -.13645641E+04 E0= -.13645641E+04  d E =-.136456E+04  mag=     2.0000
  18 F= -.13644955E+04 E0= -.13644955E+04  d E =-.136450E+04  mag=     2.0000
  19 F= -.13645706E+04 E0= -.13645706E+04  d E =-.136457E+04  mag=     2.0000
  20 F= -.13645554E+04 E0= -.13645554E+04  d E =-.136456E+04  mag=     2.0000
  21 F= -.13645805E+04 E0= -.13645805E+04  d E =-.136458E+04  mag=     2.0000
  22 F= -.13645948E+04 E0= -.13645948E+04  d E =-.136459E+04  mag=     2.0000
  23 F= -.13646090E+04 E0= -.13646090E+04  d E =-.136461E+04  mag=     2.0000
  24 F= -.13646127E+04 E0= -.13646127E+04  d E =-.136461E+04  mag=     2.0000
  25 F= -.13646462E+04 E0= -.13646462E+04  d E =-.136465E+04  mag=     2.0000
  26 F= -.13645850E+04 E0= -.13645850E+04  d E =-.136459E+04  mag=     2.0000
  27 F= -.13646534E+04 E0= -.13646534E+04  d E =-.136465E+04  mag=     2.0000
  28 F= -.13646389E+04 E0= -.13646389E+04  d E =-.136464E+04  mag=     2.0000
  29 F= -.13645852E+04 E0= -.13645852E+04  d E =-.136459E+04  mag=     2.0000
  30 F= -.13644495E+04 E0= -.13644495E+04  d E =-.136445E+04  mag=     2.0000
   1 F= -.13645871E+04 E0= -.13645871E+04  d E =-.951968E-37  mag=     2.0000
   1 F= -.13646549E+04 E0= -.13646549E+04  d E =-.212216E-27  mag=     2.0000
   1 F= -.13646547E+04 E0= -.13646547E+04  d E =-.670925E-13  mag=     2.0002
   1 F= -.13646457E+04 E0= -.13646457E+04  d E =-.136465E+04  mag=     2.0000
   2 F= -.13646632E+04 E0= -.13646632E+04  d E =-.136466E+04  mag=     1.9996
   3 F= -.13646626E+04 E0= -.13646626E+04  d E =-.136466E+04  mag=     2.0004
   4 F= -.13646763E+04 E0= -.13646763E+04  d E =-.136468E+04  mag=     1.9999
   5 F= -.13646787E+04 E0= -.13646787E+04  d E =-.136468E+04  mag=     2.0002
   6 F= -.13646916E+04 E0= -.13646916E+04  d E =-.136469E+04  mag=     2.0000
   7 F= -.13646842E+04 E0= -.13646842E+04  d E =-.136468E+04  mag=     1.9998
   8 F= -.13646973E+04 E0= -.13646973E+04  d E =-.136470E+04  mag=     2.0002
   9 F= -.13646804E+04 E0= -.13646804E+04  d E =-.136468E+04  mag=     1.9996
  10 F= -.13646953E+04 E0= -.13646953E+04  d E =-.136470E+04  mag=     1.9998
  11 F= -.13646646E+04 E0= -.13646646E+04  d E =-.136466E+04  mag=     2.0000
  12 F= -.13647007E+04 E0= -.13647007E+04  d E =-.136470E+04  mag=     2.0000
  13 F= -.13646866E+04 E0= -.13646866E+04  d E =-.136469E+04  mag=     2.0003
  14 F= -.13646852E+04 E0= -.13646852E+04  d E =-.136469E+04  mag=     1.9998
  15 F= -.13646910E+04 E0= -.13646910E+04  d E =-.136469E+04  mag=     1.9998
   1 F= -.13646911E+04 E0= -.13646911E+04  d E =-.387560E-38  mag=     2.0000

       N       E                     dE             d eps       ncg     rms          rms(c)
DAV:   1    -0.136469135388E+04   -0.13647E+04   -0.11283E-03  1368   0.117E-01    0.233E-01
DAV:   2    -0.136469110231E+04    0.25157E-03   -0.94687E-04  1056   0.906E-02    0.775E-02
DAV:   3    -0.136469114653E+04   -0.44222E-04   -0.23510E-04   888   0.656E-02    0.110E-01
DAV:   4    -0.136469109682E+04    0.49712E-04   -0.19900E-04   816   0.519E-02
   1 F= -.13646911E+04 E0= -.13646911E+04  d E =-.387560E-38  mag=     2.0000

  free  energy   TOTEN  =     -1364.69109682 eV
  energy  without entropy=    -1364.69109682  energy(sigma->0) =    -1364.69109682
```

It has 2 holes more than the nominal charges would give. It started from the perfect crystal's positions, with the bonds round one or two ions bent to hold the extra charge, slightly shaken. In 50 steps F fell by 2.79 eV, E0 ended at −1364.6911 eV, and the largest force ended at 0.169 eV/Å. The cell's moment is 2.00 μB, against 0.00 without the defect. The last 17 of those steps, a run of their own, and the second sampling of k took 131 min of wall time on 16 CPU cores.

Its atoms are O 1 to 80, Al 81 to 95, As 96 to 111 and Xe 112 to 127. These are the relaxed atoms nearest to the defect, and any others that moved far, with the moments that VASP found in their spheres.

| Atom | From the defect (Å) | Offset x, y, z (Å) | Moved (Å) | Moment (μB) |
|---|---|---|---|---|
| O58 | 1.51 | 1.14 0.99 −0.12 | 0.55 | 0.47 |
| O3 | 1.61 | 0.24 −0.10 1.59 | 0.30 | 0.33 |
| O39 | 1.82 | 0.02 −1.62 −0.82 | 0.23 | 0.41 |
| O17 | 1.92 | −1.53 0.73 −0.90 | 0.33 | 0.35 |
| As106 | 3.14 | 2.70 1.59 0.14 | 0.17 | −0.01 |
| As110 | 3.15 | −0.02 −3.15 −0.11 | 0.11 | −0.01 |
| As98 | 3.19 | −2.80 1.53 −0.16 | 0.17 | −0.01 |
| As97 | 3.27 | 0.15 0.05 3.27 | 0.21 | 0.00 |
| O40 | 3.31 | −2.74 −1.58 0.95 | 0.18 | 0.83 |
| O80 | 3.41 | 2.79 −1.64 1.09 | 0.06 | 0.84 |
| O20 | 3.45 | −0.06 3.27 1.09 | 0.09 | −0.85 |
| O11 | 3.52 | −2.76 1.55 1.53 | 0.15 | 0.00 |
| O71 | 3.57 | −0.01 −3.20 1.57 | 0.09 | 0.00 |
| O2 | 3.80 | −2.70 −1.57 2.17 | 0.19 | 0.81 |
| O51 | 3.93 | 3.04 1.74 1.78 | 0.33 | 0.00 |

VASP's levels round the last filled one were these, in eV.

```
 spin component 1
 k-point     1 :       0.1880    0.1870    0.5000
  band No.  band energies     occupation
    363      -2.6858      1.00000
    364      -2.6165      1.00000
    365      -2.5105      1.00000
    366      -2.3384      1.00000
    367      -2.3205      1.00000
    368      -2.1751      1.00000
    369      -1.2762      0.00000
    370      -1.2709      0.00000
    371      -1.2533      0.00000
    372      -1.2501      0.00000
    373       0.1924      0.00000
    374       0.2101      0.00000
 spin component 2
 k-point     1 :       0.1880    0.1870    0.5000
  band No.  band energies     occupation
    361      -2.4508      1.00000
    362      -2.3431      1.00000
    363      -2.0615      1.00000
    364      -1.9647      1.00000
    365      -1.9038      1.00000
    366      -1.6736      1.00000
    367      -1.2833      0.00000
    368      -1.2754      0.00000
    369      -1.2672      0.00000
    370      -1.2617      0.00000
    371      -1.2362      0.00000
    372      -0.4882      0.00000
```

The mean potential at the atoms differs from the perfect cell's so that −0.047 eV is added to each, and the perfect cell's highest filled level, −2.853 eV, is taken away. The shares are from VASP's projections on the atoms.

| Spin | Band | Level (eV) | Filling | Atoms spanned | Largest shares |
|---|---|---|---|---|---|
| up | 363 | 0.12 | 1.00 | 15 | O6 16%, O4 10%, O17 9% |
| up | 364 | 0.19 | 1.00 | 16.5 | O17 11%, O58 11%, O3 9% |
| up | 365 | 0.30 | 1.00 | 5.2 | O3 35%, O58 22%, O39 12% |
| up | 366 | 0.47 | 1.00 | 4.8 | O39 34%, O3 28%, Xe118 8% |
| up | 367 | 0.49 | 1.00 | 5.4 | O3 29%, O58 28%, O39 10% |
| up | 368 | 0.63 | 1.00 | 2.8 | O17 57%, O3 12%, Xe118 8% |
| up | 369 | 1.53 | 0.00 | 3 | O52 40%, O70 40%, O12 9% |
| up | 370 | 1.54 | 0.00 | 2.2 | O52 48%, O70 47% |
| up | 371 | 1.55 | 0.00 | 2.2 | O12 48%, O30 47% |
| up | 372 | 1.56 | 0.00 | 3 | O12 40%, O30 40%, O52 9% |
| down | 361 | 0.36 | 1.00 | 6.5 | O58 32%, O3 14%, O39 14% |
| down | 362 | 0.46 | 1.00 | 3.5 | O3 51%, O58 12%, O45 7% |
| down | 363 | 0.74 | 1.00 | 3 | O39 55%, O3 10%, O58 10% |
| down | 364 | 0.84 | 1.00 | 4.4 | O17 40%, O58 22%, O3 13% |
| down | 365 | 0.90 | 1.00 | 4.8 | O3 35%, O17 24%, O58 16% |
| down | 366 | 1.13 | 1.00 | 3.6 | O17 41%, O39 32%, O19 3% |
| down | 367 | 1.52 | 0.00 | 3.8 | O72 33%, O50 32%, O32 17% |
| down | 368 | 1.53 | 0.00 | 2.6 | O72 44%, O50 43%, O32 5% |
| down | 369 | 1.54 | 0.00 | 2.6 | O32 44%, O10 43%, O72 5% |
| down | 370 | 1.54 | 0.00 | 3.9 | O32 32%, O10 31%, O72 17% |
| down | 371 | 1.57 | 0.00 | 3.2 | O39 42%, O17 36%, O37 5% |

VASP's potentials at the atoms were these, in eV.

```
       1 -81.0246       2 -82.8551       3 -78.8187       4 -79.2764       5 -79.6205
       6 -79.2902       7 -80.9669       8 -80.9672       9 -80.9665      10 -84.4623
      11 -79.3230      12 -84.4504      13 -80.9213      14 -80.7676      15 -80.7909
      16 -80.7571      17 -78.7865      18 -79.2152      19 -79.2974      20 -82.8637
      21 -81.0318      22 -82.8354      23 -79.6993      24 -79.6366      25 -79.6753
      26 -79.6238      27 -80.9642      28 -80.9732      29 -80.9519      30 -84.4480
      31 -79.7281      32 -84.4665      33 -80.9768      34 -80.7954      35 -80.8030
      36 -80.7821      37 -79.4120      38 -79.6065      39 -79.0557      40 -82.8705
      41 -81.0139      42 -82.8723      43 -79.6981      44 -79.6763      45 -79.3549
      46 -79.6521      47 -80.9738      48 -80.9677      49 -80.9642      50 -84.4686
      51 -79.4946      52 -84.4689      53 -80.9551      54 -80.7925      55 -80.7608
      56 -80.7829      57 -79.4082      58 -79.2448      59 -79.3552      60 -83.0042
      61 -81.0127      62 -82.9963      63 -79.7206      64 -79.6757      65 -79.6269
      66 -79.6702      67 -80.9611      68 -80.9578      69 -80.9600      70 -84.4651
      71 -79.3953      72 -84.4723      73 -80.9300      74 -80.7921      75 -80.7844
      76 -80.7737      77 -79.6002      78 -79.3227      79 -79.5965      80 -82.8848
      81 -84.0123      82 -82.5638      83 -83.8567      84 -84.0227      85 -82.7707
      86 -82.5805      87 -83.8690      88 -84.0118      89 -82.5718      90 -82.5647
      91 -83.8534      92 -84.0094      93 -82.5762      94 -82.5743      95 -83.8656
      96 -62.9397      97 -60.9686      98 -60.9472      99 -62.7507     100 -62.9388
     101 -61.6257     102 -61.6002     103 -62.7813     104 -62.9360     105 -61.6292
     106 -61.1543     107 -62.7777     108 -62.9284     109 -61.6396     110 -61.0811
     111 -62.7710     112   2.9914     113   3.5268     114   2.7971     115   2.9968
     116   3.5538     117   2.7920     118   3.8192     119   3.6906     120   2.9948
     121   3.5008     122   2.7898     123   3.0006     124   3.5197     125   2.7961
     126   3.6663     127   3.6657
```

The point-charge model gives +0.282 eV for the images. Beyond 5.54 Å the 92 far atoms' potentials differ from the model's by +0.138 V, with a scatter of 0.312 V. So E_corr = 0.282 − (−1)(0.138) = +0.420 eV.

E_defect − E_perfect = −1364.6911 − (−1383.3709) = 18.680 eV.

With the second sampling of k the same atoms gave this.

```
   1 F= -.13646968E+04 E0= -.13646968E+04  d E =-.515964E-25  mag=     2.0000
```

There the difference is −1364.6968 − (−1383.3874) = 18.691 eV. The error bar is √(0.011² + 0.312² + 0.016²), which is rounded to 0.31 eV.

Against the pure elements, with E_F = 0, E_f = 18.680 + (0.420) + (−6.668) + (−1)(−2.857) = 15.29 ± 0.31 eV. It becomes 15.29 + (−8.91) = 6.38 eV when As-rich and 15.29 + (−8.59) = 6.70 eV when As-poor.

##### Its transition levels

Its lowest states cross where E_F = (15.29 − (14.40))/1 = 0.88 eV, from 0 to −1. This leaves out charges −3 and −2, for which no run reached a usable energy, and which could add a level or replace one.

#### The Al interstitial, from void 6

##### Charge +3

VASP printed this energy after each step of the relaxation, in eV, and then these last iterations.

```
   1 F= -.13830317E+04 E0= -.13830221E+04  d E =-.191824E-01  mag=     0.5849
   1 F= -.13831948E+04 E0= -.13831845E+04  d E =-.138319E+04  mag=     0.9104
   2 F= -.13833772E+04 E0= -.13833675E+04  d E =-.138338E+04  mag=     0.9219
   3 F= -.13826690E+04 E0= -.13826620E+04  d E =-.138267E+04  mag=     1.1144
   4 F= -.13814458E+04 E0= -.13814421E+04  d E =-.138145E+04  mag=     0.0012
   5 F= -.13828953E+04 E0= -.13828864E+04  d E =-.138290E+04  mag=     0.5415
   6 F= -.13828585E+04 E0= -.13828492E+04  d E =-.138286E+04  mag=     0.5722
   7 F= -.13833636E+04 E0= -.13833542E+04  d E =-.138336E+04  mag=     0.6681
   8 F= -.13837255E+04 E0= -.13837163E+04  d E =-.138373E+04  mag=     0.9406
   9 F= -.13837382E+04 E0= -.13837292E+04  d E =-.138374E+04  mag=     1.0396
  10 F= -.13838418E+04 E0= -.13838327E+04  d E =-.138384E+04  mag=     1.1293
  11 F= -.13838554E+04 E0= -.13838462E+04  d E =-.138386E+04  mag=     1.1350
  12 F= -.13839077E+04 E0= -.13838982E+04  d E =-.138391E+04  mag=     1.0750
   1 F= -.13839182E+04 E0= -.13839104E+04  d E =-.156262E-01  mag=     1.0608
   1 F= -.13839156E+04 E0= -.13839075E+04  d E =-.161264E-01  mag=     0.0000
   1 F= -.13828128E+04 E0= -.13828052E+04  d E =-.138281E+04  mag=     0.0406
   2 F= -.13821303E+04 E0= -.13821213E+04  d E =-.138213E+04  mag=     0.0000
   3 F= -.13836290E+04 E0= -.13836195E+04  d E =-.138363E+04  mag=     0.0000
   4 F= -.13831761E+04 E0= -.13831664E+04  d E =-.138318E+04  mag=     0.0000
   5 F= -.13835995E+04 E0= -.13835905E+04  d E =-.138360E+04  mag=     0.0000
   6 F= -.13833850E+04 E0= -.13833753E+04  d E =-.138338E+04  mag=     0.0001
   7 F= -.13824088E+04 E0= -.13824012E+04  d E =-.138241E+04  mag=     0.0020
   8 F= -.13834583E+04 E0= -.13834497E+04  d E =-.138346E+04  mag=     0.0000
   9 F= -.13835180E+04 E0= -.13835091E+04  d E =-.138352E+04  mag=     0.0000
  10 F= -.13837295E+04 E0= -.13837201E+04  d E =-.138373E+04  mag=     0.0000
  11 F= -.13836910E+04 E0= -.13836813E+04  d E =-.138369E+04  mag=     0.0000
  12 F= -.13837784E+04 E0= -.13837684E+04  d E =-.138378E+04  mag=     0.0000
   1 F= -.13838768E+04 E0= -.13838670E+04  d E =-.195918E-01  mag=     0.0000
   1 F= -.13839145E+04 E0= -.13839057E+04  d E =-.175495E-01  mag=     0.0000

       N       E                     dE             d eps       ncg     rms          rms(c)
DAV:   1    -0.138391725007E+04   -0.13839E+04   -0.32383E-02  1320   0.221E-01    0.815E-01
DAV:   2    -0.138391483370E+04    0.24164E-02   -0.24226E-03   856   0.186E-01    0.722E-01
DAV:   3    -0.138391445466E+04    0.37904E-03   -0.82410E-04   784   0.129E-01
   1 F= -.13839145E+04 E0= -.13839057E+04  d E =-.175495E-01  mag=     0.0000

  free  energy   TOTEN  =     -1383.91445466 eV
  energy  without entropy=    -1383.89690514  energy(sigma->0) =    -1383.90567990
```

It started from PET-MAD's structure, slightly shaken. In 29 steps F fell by 0.88 eV, E0 ended at −1383.9057 eV, and the largest force ended at 0.520 eV/Å. The cell's moment is 0.00 μB, against 0.00 without the defect. The last 15 of those steps, a run of their own, and the second sampling of k took 371 min of wall time on 16 CPU cores.

Its atoms are O 1 to 80, Al 81 to 97, As 98 to 113 and Xe 114 to 129. These are the relaxed atoms nearest to the defect, and any others that moved far, with the moments that VASP found in their spheres.

| Atom | From the defect (Å) | Offset x, y, z (Å) | Moved (Å) | Moment (μB) |
|---|---|---|---|---|
| Al97 (the defect's) | 0.00 | 0.00 0.00 0.00 |  | 0.28 |
| O25 | 1.82 | −0.22 −0.20 −1.79 | 0.09 | 0.03 |
| Xe123 | 2.89 | −1.69 2.31 0.41 | 0.30 | 0.08 |
| Xe118 | 2.92 | 1.10 −2.65 0.52 | 0.24 | 0.08 |
| Al86 | 3.02 | 1.27 0.64 −2.66 | 0.20 | 0.00 |
| O46 | 3.15 | 1.15 2.21 −1.94 | 0.09 | 0.01 |
| O64 | 3.20 | 2.54 −0.27 −1.92 | 0.10 | 0.00 |
| As103 | 3.22 | −1.65 −1.02 −2.57 | 0.14 | 0.01 |
| Xe114 | 3.48 | −1.38 −0.73 3.11 | 0.59 | 0.04 |
| O24 | 3.51 | −2.94 −0.18 −1.92 | 0.05 | 0.00 |
| O26 | 3.55 | −1.54 −2.56 −1.93 | 0.06 | −0.01 |
| Xe115 | 4.40 | 3.76 2.20 0.58 | 0.27 | 0.01 |
| O42 | 4.47 | −1.57 2.17 −3.57 | 0.07 | 0.80 |
| O31 | 4.51 | 1.11 0.57 −4.33 | 0.14 | 0.00 |
| Xe122 | 5.08 | 3.68 −0.94 3.38 | 0.32 | −0.01 |
| Xe125 | 5.11 | 0.91 3.54 3.58 | 0.35 | −0.01 |

These pairs are much closer than any of their kind in the perfect crystal: Xe–Al at 2.89 Å, Xe–Al at 2.92 Å and Al–Al at 3.02 Å.

VASP's levels round the last filled one were these, in eV.

```
 spin component 1
 k-point     1 :       0.1880    0.1870    0.5000
  band No.  band energies     occupation
    363      -2.5714      0.99016
    364      -2.5674      0.97985
    365      -2.5646      0.96805
    366      -2.5600      0.93616
    367      -2.5541      0.86566
    368      -2.5464      0.71314
    369      -2.5403      0.55223
    370      -0.9832      0.00000
    371      -0.9450      0.00000
    372      -0.9216      0.00000
    373      -0.8903      0.00000
    374       0.1941      0.00000
 spin component 2
 k-point     1 :       0.1880    0.1870    0.5000
  band No.  band energies     occupation
    363      -2.6228      1.00000
    364      -2.6170      1.00000
    365      -2.6166      1.00000
    366      -2.6135      1.00000
    367      -2.6077      1.00000
    368      -2.6061      1.00000
    369      -1.1723      0.00000
    370      -0.9805      0.00000
    371      -0.9477      0.00000
    372      -0.9363      0.00000
    373      -0.9073      0.00000
    374       0.3653      0.00000
```

The mean potential at the atoms differs from the perfect cell's so that −0.147 eV is added to each, and the perfect cell's highest filled level, −2.853 eV, is taken away. The shares are from VASP's projections on the atoms.

| Spin | Band | Level (eV) | Filling | Atoms spanned | Largest shares |
|---|---|---|---|---|---|
| up | 363 | 0.13 | 0.99 | 7.3 | Xe119 25%, Xe124 23%, Xe128 9% |
| up | 364 | 0.14 | 0.98 | 9.1 | Xe119 21%, Xe116 18%, Xe127 10% |
| up | 365 | 0.14 | 0.97 | 11 | Xe121 15%, Xe128 14%, Xe120 12% |
| up | 366 | 0.15 | 0.94 | 11.8 | Xe124 15%, Xe129 14%, Xe119 13% |
| up | 367 | 0.15 | 0.87 | 18.4 | Xe128 10%, Xe121 9%, Xe120 8% |
| up | 368 | 0.16 | 0.71 | 6.7 | Xe116 27%, Xe127 24%, Xe119 7% |
| up | 369 | 0.17 | 0.55 | 17.4 | Xe119 11%, Xe116 9%, Xe127 7% |
| up | 370 | 1.72 | 0.00 | 2.2 | O60 49%, O62 46% |
| up | 371 | 1.76 | 0.00 | 2.2 | O60 49%, O62 47% |
| up | 372 | 1.78 | 0.00 | 2.2 | O20 50%, O22 46% |
| up | 373 | 1.82 | 0.00 | 2.2 | O20 49%, O22 47% |
| down | 368 | 0.10 | 1.00 | 10.1 | Xe129 17%, Xe116 17%, Xe119 13% |
| down | 369 | 1.53 | 0.00 | 4.6 | Al97 39%, Xe123 16%, Xe118 16% |
| down | 370 | 1.73 | 0.00 | 2.3 | O40 49%, O2 45% |
| down | 371 | 1.76 | 0.00 | 2.2 | O40 49%, O2 46% |
| down | 372 | 1.77 | 0.00 | 2.2 | O80 49%, O42 46% |
| down | 373 | 1.80 | 0.00 | 2.2 | O80 48%, O42 46% |

The defect, or an ion beside it, has taken one or more electrons from the host, each of which leaves a hole. The orbital that holds the hole, or part of it, spans 6.7 atoms and lies near the valence band's edge, so the hole has gone to the band. From this start the defect doesn't localise that carrier, so this isn't counted as a charge state of its own. The carrier is taken as free, which leaves out any weaker binding.

##### Charge +2

VASP printed this energy after each step of the relaxation, in eV, and then these last iterations.

```
   1 F= -.13854778E+04 E0= -.13854724E+04  d E =-.107970E-01  mag=     0.7338
   1 F= -.13858277E+04 E0= -.13858239E+04  d E =-.138583E+04  mag=     0.9405
   2 F= -.13862557E+04 E0= -.13862557E+04  d E =-.138626E+04  mag=     0.8733
   3 F= -.13861584E+04 E0= -.13861584E+04  d E =-.138616E+04  mag=     0.9071
   4 F= -.13862344E+04 E0= -.13862344E+04  d E =-.138623E+04  mag=     0.9987
   5 F= -.13863042E+04 E0= -.13863042E+04  d E =-.138630E+04  mag=     0.9922
   6 F= -.13863349E+04 E0= -.13863349E+04  d E =-.138633E+04  mag=     0.9997
   7 F= -.13863560E+04 E0= -.13863560E+04  d E =-.138636E+04  mag=     0.9963
   8 F= -.13863817E+04 E0= -.13863817E+04  d E =-.138638E+04  mag=     0.9959
   9 F= -.13863763E+04 E0= -.13863763E+04  d E =-.138638E+04  mag=     1.0030
  10 F= -.13864219E+04 E0= -.13864219E+04  d E =-.138642E+04  mag=     1.0028
  11 F= -.13864058E+04 E0= -.13864058E+04  d E =-.138641E+04  mag=     1.0033
  12 F= -.13864375E+04 E0= -.13864375E+04  d E =-.138644E+04  mag=     1.0048
  13 F= -.13864278E+04 E0= -.13864278E+04  d E =-.138643E+04  mag=     1.0008
  14 F= -.13864258E+04 E0= -.13864258E+04  d E =-.138643E+04  mag=     1.0010
  15 F= -.13864350E+04 E0= -.13864350E+04  d E =-.138644E+04  mag=     0.9988
  16 F= -.13864422E+04 E0= -.13864422E+04  d E =-.138644E+04  mag=     1.0018
  17 F= -.13864425E+04 E0= -.13864425E+04  d E =-.138644E+04  mag=     1.0000
  18 F= -.13864435E+04 E0= -.13864435E+04  d E =-.138644E+04  mag=     0.9977
  19 F= -.13864437E+04 E0= -.13864437E+04  d E =-.138644E+04  mag=     0.9998
  20 F= -.13864526E+04 E0= -.13864526E+04  d E =-.138645E+04  mag=     0.9994
  21 F= -.13864452E+04 E0= -.13864452E+04  d E =-.138645E+04  mag=     1.0009
  22 F= -.13864546E+04 E0= -.13864546E+04  d E =-.138645E+04  mag=     0.9997
  23 F= -.13864460E+04 E0= -.13864460E+04  d E =-.138645E+04  mag=     0.9996
  24 F= -.13864600E+04 E0= -.13864600E+04  d E =-.138646E+04  mag=     0.9976
  25 F= -.13864473E+04 E0= -.13864473E+04  d E =-.138645E+04  mag=     0.9976
  26 F= -.13864554E+04 E0= -.13864554E+04  d E =-.138646E+04  mag=     1.0007
  27 F= -.13863913E+04 E0= -.13863913E+04  d E =-.138639E+04  mag=     1.0010
  28 F= -.13864598E+04 E0= -.13864598E+04  d E =-.138646E+04  mag=     0.9986
  29 F= -.13864547E+04 E0= -.13864547E+04  d E =-.138645E+04  mag=     0.9987
   1 F= -.13864547E+04 E0= -.13864547E+04  d E =-.128766E-42  mag=     1.0000

       N       E                     dE             d eps       ncg     rms          rms(c)
DAV:   1    -0.138645473978E+04   -0.13865E+04   -0.15046E-03  1560   0.130E-01    0.418E-02
DAV:   2    -0.138645477233E+04   -0.32555E-04   -0.58020E-04  1064   0.677E-02    0.392E-02
DAV:   3    -0.138645476598E+04    0.63483E-05   -0.10607E-04   800   0.710E-02    0.331E-02
DAV:   4    -0.138645470976E+04    0.56220E-04   -0.83682E-05   816   0.510E-02
   1 F= -.13864547E+04 E0= -.13864547E+04  d E =-.128766E-42  mag=     1.0000

  free  energy   TOTEN  =     -1386.45470976 eV
  energy  without entropy=    -1386.45470976  energy(sigma->0) =    -1386.45470976
```

It has 1 electron more than the nominal charges would give. It started from PET-MAD's structure, with the bonds round one or two ions bent to hold the extra charge, slightly shaken. In 31 steps F fell by 0.98 eV, E0 ended at −1386.4547 eV, and the largest force ended at 0.226 eV/Å. The cell's moment is 1.00 μB, against 0.00 without the defect. The relaxation and the second sampling of k took 216 min of wall time on 16 CPU cores.

Its atoms are O 1 to 80, Al 81 to 97, As 98 to 113 and Xe 114 to 129. These are the relaxed atoms nearest to the defect, and any others that moved far, with the moments that VASP found in their spheres.

| Atom | From the defect (Å) | Offset x, y, z (Å) | Moved (Å) | Moment (μB) |
|---|---|---|---|---|
| Al97 (the defect's) | 0.00 | 0.00 0.00 0.00 |  | 0.28 |
| O25 | 1.84 | −0.36 −0.21 −1.80 | 0.24 | 0.03 |
| Xe118 | 2.95 | 1.10 −2.72 0.37 | 0.23 | 0.07 |
| Xe123 | 2.96 | −1.78 2.35 0.35 | 0.25 | 0.06 |
| Al86 | 3.00 | 1.09 0.62 −2.73 | 0.12 | 0.00 |
| O64 | 3.12 | 2.39 −0.27 −1.99 | 0.06 | 0.00 |
| O46 | 3.13 | 0.96 2.20 −2.02 | 0.08 | 0.01 |
| Xe114 | 3.17 | −1.25 −0.69 2.83 | 0.87 | 0.07 |
| As103 | 3.29 | −1.79 −1.02 −2.56 | 0.07 | 0.01 |
| O24 | 3.63 | −3.07 −0.17 −1.92 | 0.14 | 0.00 |
| O26 | 3.64 | −1.70 −2.57 −1.94 | 0.11 | 0.00 |
| Xe115 | 3.97 | 3.35 2.04 0.65 | 0.50 | 0.02 |
| O31 | 4.53 | 0.96 0.54 −4.40 | 0.08 | 0.00 |
| O23 | 4.57 | −1.58 −0.90 −4.20 | 0.23 | 0.01 |
| Xe122 | 4.89 | 3.35 −1.07 3.40 | 0.42 | 0.00 |
| Xe125 | 5.11 | 0.74 3.60 3.55 | 0.34 | 0.00 |
| Xe116 | 6.75 | 0.63 −2.55 6.22 | 0.43 | 0.00 |
| Xe127 | 6.77 | −1.91 1.88 6.22 | 0.33 | 0.00 |
| Xe124 | 7.81 | −4.36 −2.40 6.01 | 0.48 | 0.00 |

These pairs are much closer than any of their kind in the perfect crystal: Xe–Al at 2.95 Å, Xe–Al at 2.96 Å, Al–Al at 3.00 Å and Xe–Al at 3.17 Å.

VASP's levels round the last filled one were these, in eV.

```
 spin component 1
 k-point     1 :       0.1880    0.1870    0.5000
  band No.  band energies     occupation
    364      -2.3087      1.00000
    365      -2.3072      1.00000
    366      -2.3013      1.00000
    367      -2.2882      1.00000
    368      -2.0873      1.00000
    369      -2.0678      1.00000
    370      -1.3415      0.00000
    371      -1.3109      0.00000
    372      -1.3039      0.00000
    373      -1.2709      0.00000
    374       0.0917      0.00000
    375       0.5492      0.00000
 spin component 2
 k-point     1 :       0.1880    0.1870    0.5000
  band No.  band energies     occupation
    363      -2.3153      1.00000
    364      -2.3091      1.00000
    365      -2.2950      1.00000
    366      -2.2919      1.00000
    367      -2.0873      1.00000
    368      -2.0676      1.00000
    369      -1.5010      0.00000
    370      -1.3095      0.00000
    371      -1.2965      0.00000
    372      -1.2816      0.00000
    373      -1.2673      0.00000
    374       0.5857      0.00000
```

The mean potential at the atoms differs from the perfect cell's so that −0.202 eV is added to each, and the perfect cell's highest filled level, −2.853 eV, is taken away. The shares are from VASP's projections on the atoms.

| Spin | Band | Level (eV) | Filling | Atoms spanned | Largest shares |
|---|---|---|---|---|---|
| up | 364 | 0.34 | 1.00 | 13.7 | O50 15%, O72 15%, Xe127 10% |
| up | 365 | 0.34 | 1.00 | 11.3 | O72 16%, O50 16%, Xe119 14% |
| up | 366 | 0.35 | 1.00 | 26.8 | Xe128 9%, Xe119 7%, Xe121 6% |
| up | 367 | 0.36 | 1.00 | 28.1 | Xe119 8%, O72 6%, Xe128 6% |
| up | 368 | 0.56 | 1.00 | 15.3 | O16 9%, O56 8%, O76 8% |
| up | 369 | 0.58 | 1.00 | 15.2 | O29 9%, O49 8%, O69 8% |
| up | 370 | 1.31 | 0.00 | 2.3 | O60 49%, O62 45% |
| up | 371 | 1.34 | 0.00 | 2.3 | O60 48%, O62 45% |
| up | 372 | 1.35 | 0.00 | 2.3 | O20 48%, O22 45% |
| up | 373 | 1.38 | 0.00 | 2.2 | O20 49%, O22 46% |
| down | 363 | 0.34 | 1.00 | 10.5 | O12 20%, O30 19%, Xe121 5% |
| down | 364 | 0.34 | 1.00 | 8.9 | Xe119 25%, O70 14%, O52 13% |
| down | 365 | 0.36 | 1.00 | 26.9 | Xe121 9%, Xe119 8%, O52 5% |
| down | 366 | 0.36 | 1.00 | 28.1 | Xe119 7%, Xe121 7%, Xe128 7% |
| down | 367 | 0.56 | 1.00 | 15.3 | O76 8%, O36 8%, O16 8% |
| down | 368 | 0.58 | 1.00 | 15.1 | O49 9%, O9 8%, O29 8% |
| down | 369 | 1.15 | 0.00 | 5.1 | Al97 38%, Xe114 13%, Xe118 13% |
| down | 370 | 1.34 | 0.00 | 3.1 | O40 41%, O2 38%, O80 10% |
| down | 371 | 1.35 | 0.00 | 3 | O80 42%, O42 39%, O40 7% |
| down | 372 | 1.37 | 0.00 | 2.8 | O40 43%, O2 41%, O80 7% |
| down | 373 | 1.38 | 0.00 | 3 | O80 41%, O42 39%, O40 9% |

VASP's potentials at the atoms were these, in eV.

```
       1 -78.9889       2 -84.4597       3 -81.0645       4 -81.1776       5 -81.2468
       6 -81.1764       7 -78.8980       8 -78.8985       9 -78.8877      10 -82.3866
      11 -80.9460      12 -82.3718      13 -78.9773      14 -78.9007      15 -78.9106
      16 -78.8993      17 -80.6324      18 -80.6559      19 -80.6831      20 -84.4734
      21 -78.9874      22 -84.4593      23 -81.8931      24 -81.9770      25 -83.3234
      26 -81.9321      27 -78.8984      28 -78.9162      29 -78.8809      30 -82.3718
      31 -81.2403      32 -82.3863      33 -78.9932      34 -78.9087      35 -78.9309
      36 -78.9146      37 -80.7055      38 -80.7404      39 -80.6413      40 -84.4751
      41 -78.9769      42 -84.4614      43 -81.1621      44 -81.2319      45 -81.2088
      46 -81.5339      47 -78.8990      48 -78.9012      49 -78.8792      50 -82.3742
      51 -80.8649      52 -82.3852      53 -78.9868      54 -78.9172      55 -78.9055
      56 -78.9075      57 -80.5947      58 -80.5745      59 -80.5998      60 -84.5172
      61 -78.9657      62 -84.4961      63 -81.1944      64 -81.5650      65 -81.2802
      66 -81.2342      67 -78.9025      68 -78.8936      69 -78.9001      70 -82.3846
      71 -80.9547      72 -82.3747      73 -78.9671      74 -78.9148      75 -78.9068
      76 -78.9123      77 -80.7228      78 -80.6522      79 -80.7283      80 -84.4771
      81 -81.9410      82 -84.3918      83 -83.7471      84 -81.9525      85 -81.9411
      86 -84.9654      87 -84.0414      88 -81.9668      89 -81.9393      90 -84.1540
      91 -83.8084      92 -81.9515      93 -81.9295      94 -84.4073      95 -83.8096
      96 -81.9472      97 -87.3495      98 -60.8441      99 -63.0893     100 -62.6504
     101 -60.8568     102 -60.8552     103 -64.1561     104 -62.7770     105 -60.8677
     106 -60.8440     107 -63.2280     108 -62.5733     109 -60.8627     110 -60.8384
     111 -63.2574     112 -62.6603     113 -60.8611     114   1.4124     115   2.4701
     116   4.1756     117   3.1296     118   0.8614     119   4.3411     120   4.2686
     121   4.2781     122   3.2472     123   0.8681     124   4.2003     125   3.3374
     126   2.6731     127   4.1735     128   4.2757     129   4.2516
```

The point-charge model gives +1.128 eV for the images. Beyond 5.54 Å the 100 far atoms' potentials differ from the model's by −0.050 V, with a scatter of 0.497 V. So E_corr = 1.128 − (+2)(−0.050) = +1.227 eV.

E_defect − E_perfect = −1386.4547 − (−1383.3709) = −3.084 eV.

With the second sampling of k the same atoms gave this.

```
   1 F= -.13864684E+04 E0= -.13864684E+04  d E =-.143232E-21  mag=     1.0000
```

There the difference is −1386.4685 − (−1383.3874) = −3.081 eV. The error bar is √(0.003² + 0.994² + 0.011²), which is rounded to 1.00 eV.

Against the pure elements, with E_F = 0, E_f = −3.084 + (1.227) − (−6.668) + (+2)(−2.857) = −0.90 ± 1.00 eV. It becomes −0.90 − (−8.91) = 8.01 eV when As-rich and −0.90 − (−8.59) = 7.69 eV when As-poor.

##### Charge +1

VASP printed this energy after each step of the relaxation, in eV, and then these last iterations.

```
   1 F= -.13876516E+04 E0= -.13876516E+04  d E =-.266711E-36  mag=    -0.0007
   1 F= -.13877567E+04 E0= -.13877567E+04  d E =-.138776E+04  mag=     0.0000
   2 F= -.13881674E+04 E0= -.13881674E+04  d E =-.138817E+04  mag=    -0.0000
   3 F= -.13880485E+04 E0= -.13880485E+04  d E =-.138805E+04  mag=    -0.0000
   4 F= -.13882924E+04 E0= -.13882924E+04  d E =-.138829E+04  mag=    -0.0000
   5 F= -.13882867E+04 E0= -.13882867E+04  d E =-.138829E+04  mag=     0.0000
   6 F= -.13883194E+04 E0= -.13883194E+04  d E =-.138832E+04  mag=     0.0000
   7 F= -.13883073E+04 E0= -.13883073E+04  d E =-.138831E+04  mag=    -0.0000
   8 F= -.13883236E+04 E0= -.13883236E+04  d E =-.138832E+04  mag=    -0.0000
   9 F= -.13883173E+04 E0= -.13883173E+04  d E =-.138832E+04  mag=    -0.0000
  10 F= -.13883313E+04 E0= -.13883313E+04  d E =-.138833E+04  mag=    -0.0000
  11 F= -.13883150E+04 E0= -.13883150E+04  d E =-.138831E+04  mag=    -0.0000
  12 F= -.13883358E+04 E0= -.13883358E+04  d E =-.138834E+04  mag=    -0.0000
  13 F= -.13882923E+04 E0= -.13882923E+04  d E =-.138829E+04  mag=    -0.0000
  14 F= -.13883417E+04 E0= -.13883417E+04  d E =-.138834E+04  mag=    -0.0000
  15 F= -.13883314E+04 E0= -.13883314E+04  d E =-.138833E+04  mag=    -0.0000
  16 F= -.13883383E+04 E0= -.13883383E+04  d E =-.138834E+04  mag=    -0.0000
  17 F= -.13883287E+04 E0= -.13883287E+04  d E =-.138833E+04  mag=    -0.0000
  18 F= -.13883360E+04 E0= -.13883360E+04  d E =-.138834E+04  mag=    -0.0000
  19 F= -.13883337E+04 E0= -.13883337E+04  d E =-.138833E+04  mag=    -0.0000
   1 F= -.13883336E+04 E0= -.13883336E+04  d E =-.557664E-12  mag=    -0.0000

       N       E                     dE             d eps       ncg     rms          rms(c)
DAV:   1    -0.138833362196E+04   -0.13883E+04   -0.49302E-04   936   0.943E-02    0.223E-02
DAV:   2    -0.138833364947E+04   -0.27505E-04   -0.18497E-04   816   0.711E-02    0.193E-02
DAV:   3    -0.138833364650E+04    0.29657E-05   -0.74300E-05   816   0.516E-02    0.156E-02
DAV:   4    -0.138833363417E+04    0.12332E-04   -0.50001E-05   816   0.444E-02
   1 F= -.13883336E+04 E0= -.13883336E+04  d E =-.557664E-12  mag=    -0.0000

  free  energy   TOTEN  =     -1388.33363417 eV
  energy  without entropy=    -1388.33363417  energy(sigma->0) =    -1388.33363417
```

It has 2 electrons more than the nominal charges would give. It started from PET-MAD's structure, with the bonds round one or two ions bent to hold the extra charge, slightly shaken. In 21 steps F fell by 0.68 eV, E0 ended at −1388.3336 eV, and the largest force ended at 0.224 eV/Å. The cell's moment is 0.00 μB, against 0.00 without the defect. The relaxation and the second sampling of k took 123 min of wall time on 16 CPU cores.

Its atoms are O 1 to 80, Al 81 to 97, As 98 to 113 and Xe 114 to 129. These are the relaxed atoms nearest to the defect, and any others that moved far, with the moments that VASP found in their spheres.

| Atom | From the defect (Å) | Offset x, y, z (Å) | Moved (Å) | Moment (μB) |
|---|---|---|---|---|
| Al97 (the defect's) | 0.00 | 0.00 0.00 0.00 |  | 0.00 |
| O25 | 2.08 | −0.32 −0.23 −2.05 | 0.13 | 0.00 |
| Al86 | 3.12 | 1.09 0.61 −2.85 | 0.11 | 0.00 |
| O46 | 3.26 | 1.01 2.21 −2.17 | 0.06 | 0.01 |
| O64 | 3.27 | 2.43 −0.24 −2.16 | 0.02 | 0.00 |
| As103 | 3.40 | −1.72 −1.01 −2.76 | 0.02 | 0.00 |
| Xe123 | 3.42 | −2.15 2.59 0.58 | 0.60 | 0.00 |
| Xe118 | 3.46 | 1.10 −3.23 0.55 | 0.64 | 0.00 |
| O24 | 3.73 | −3.04 −0.18 −2.15 | 0.07 | 0.00 |
| O26 | 3.74 | −1.68 −2.56 −2.15 | 0.03 | −0.01 |
| Xe114 | 3.79 | −1.70 −0.98 3.24 | 0.09 | 0.00 |
| Xe115 | 4.50 | 3.87 2.25 0.43 | 0.05 | 0.00 |
| O31 | 4.69 | 1.00 0.56 −4.55 | 0.08 | 0.00 |
| O42 | 4.73 | −1.72 2.19 −3.83 | 0.02 | 0.81 |
| Xe117 | 6.99 | 0.83 −5.90 3.65 | 0.40 | 0.00 |

These pairs are much closer than any of their kind in the perfect crystal: Al–Al at 3.12 Å.

VASP's levels round the last filled one were these, in eV.

```
 spin component 1
 k-point     1 :       0.1880    0.1870    0.5000
  band No.  band energies     occupation
    364      -2.6118      1.00000
    365      -2.5945      1.00000
    366      -2.5713      1.00000
    367      -2.5574      1.00000
    368      -2.4751      1.00000
    369      -2.2216      1.00000
    370      -1.0126      0.00000
    371      -0.9956      0.00000
    372      -0.9910      0.00000
    373      -0.9763      0.00000
    374       0.1364      0.00000
    375       0.1455      0.00000
 spin component 2
 k-point     1 :       0.1880    0.1870    0.5000
  band No.  band energies     occupation
    364      -2.6125      1.00000
    365      -2.5964      1.00000
    366      -2.5711      1.00000
    367      -2.5577      1.00000
    368      -2.4758      1.00000
    369      -2.2218      1.00000
    370      -1.0011      0.00000
    371      -0.9913      0.00000
    372      -0.9791      0.00000
    373      -0.9681      0.00000
    374       0.1354      0.00000
    375       0.1432      0.00000
```

The mean potential at the atoms differs from the perfect cell's so that −0.129 eV is added to each, and the perfect cell's highest filled level, −2.853 eV, is taken away. The shares are from VASP's projections on the atoms.

| Spin | Band | Level (eV) | Filling | Atoms spanned | Largest shares |
|---|---|---|---|---|---|
| up | 364 | 0.11 | 1.00 | 4.1 | Xe116 44%, Xe127 14%, Xe122 11% |
| up | 365 | 0.13 | 1.00 | 4.5 | Xe119 33%, Xe127 26%, Xe116 20% |
| up | 366 | 0.15 | 1.00 | 3.5 | Xe119 44%, Xe116 27%, Xe122 7% |
| up | 367 | 0.17 | 1.00 | 2.3 | Xe119 64%, Xe127 13%, Xe125 10% |
| up | 368 | 0.25 | 1.00 | 2 | Xe119 70%, Xe117 15% |
| up | 369 | 0.50 | 1.00 | 4.9 | Al97 39%, Xe123 12%, Xe114 12% |
| up | 370 | 1.71 | 0.00 | 2.8 | O60 42%, O62 41%, O20 7% |
| up | 371 | 1.73 | 0.00 | 2.7 | O20 44%, O22 42%, O60 6% |
| up | 372 | 1.73 | 0.00 | 2.8 | O60 43%, O62 41%, O20 7% |
| up | 373 | 1.75 | 0.00 | 2.9 | O20 41%, O22 40%, O60 8% |
| down | 364 | 0.11 | 1.00 | 3.8 | Xe116 46%, Xe127 13%, Xe122 11% |
| down | 365 | 0.13 | 1.00 | 4.3 | Xe119 37%, Xe127 24%, Xe116 20% |
| down | 366 | 0.15 | 1.00 | 3.7 | Xe119 40%, Xe116 30%, Xe117 7% |
| down | 367 | 0.17 | 1.00 | 2.4 | Xe119 63%, Xe127 13%, Xe125 9% |
| down | 368 | 0.25 | 1.00 | 2 | Xe119 69%, Xe117 15% |
| down | 369 | 0.50 | 1.00 | 4.9 | Al97 39%, Xe123 12%, Xe114 12% |
| down | 370 | 1.72 | 0.00 | 4 | O80 30%, O42 29%, O40 19% |
| down | 371 | 1.73 | 0.00 | 4.2 | O80 25%, O40 25%, O42 24% |
| down | 372 | 1.75 | 0.00 | 3.1 | O40 39%, O2 38%, O80 10% |
| down | 373 | 1.76 | 0.00 | 3.8 | O80 33%, O42 32%, O40 16% |

VASP's potentials at the atoms were these, in eV.

```
       1 -79.6245       2 -84.1686       3 -80.6935       4 -80.6980       5 -80.7792
       6 -80.6927       7 -79.5323       8 -79.5284       9 -79.5155      10 -83.0537
      11 -80.6538      12 -83.0503      13 -79.6279      14 -79.5374      15 -79.5335
      16 -79.5294      17 -80.4550      18 -80.4574      19 -80.4821      20 -84.1824
      21 -79.6354      22 -84.1735      23 -81.2411      24 -81.2013      25 -82.1031
      26 -81.1916      27 -79.5248      28 -79.5147      29 -79.5206      30 -83.0496
      31 -80.8986      32 -83.0539      33 -79.6335      34 -79.5350      35 -79.5412
      36 -79.5268      37 -80.4883      38 -80.5507      39 -80.4523      40 -84.1771
      41 -79.6265      42 -84.1723      43 -80.7895      44 -80.7500      45 -80.6872
      46 -81.0012      47 -79.5230      48 -79.5315      49 -79.5201      50 -83.0454
      51 -80.6046      52 -83.0471      53 -79.6430      54 -79.5316      55 -79.5384
      56 -79.5286      57 -80.4287      58 -80.4244      59 -80.4149      60 -84.1954
      61 -79.6346      62 -84.1845      63 -80.8020      64 -81.0231      65 -80.7762
      66 -80.7521      67 -79.5250      68 -79.5186      69 -79.5171      70 -83.0470
      71 -80.6423      72 -83.0455      73 -79.6369      74 -79.5383      75 -79.5364
      76 -79.5309      77 -80.5272      78 -80.4480      79 -80.5309      80 -84.1790
      81 -82.5812      82 -83.8862      83 -83.5150      84 -82.5837      85 -82.5689
      86 -84.2825      87 -83.7060      88 -82.5818      89 -82.5636      90 -83.7082
      91 -83.5696      92 -82.5832      93 -82.5677      94 -83.8830      95 -83.5576
      96 -82.5802      97 -84.8434      98 -61.4865      99 -62.6291     100 -62.4434
     101 -61.4980     102 -61.4872     103 -63.3428     104 -62.5478     105 -61.4989
     106 -61.4882     107 -62.7672     108 -62.3984     109 -61.4944     110 -61.4821
     111 -62.7770     112 -62.4388     113 -61.4983     114   3.1559     115   3.1513
     116   4.0229     117   3.5819     118   2.5588     119   4.0929     120   3.9394
     121   3.9376     122   3.5268     123   2.5077     124   4.0194     125   3.5380
     126   3.1483     127   4.0202     128   3.9408     129   3.9463
```

The point-charge model gives +0.282 eV for the images. Beyond 5.54 Å the 102 far atoms' potentials differ from the model's by −0.046 V, with a scatter of 0.293 V. So E_corr = 0.282 − (+1)(−0.046) = +0.328 eV.

E_defect − E_perfect = −1388.3336 − (−1383.3709) = −4.963 eV.

With the second sampling of k the same atoms gave this.

```
   1 F= -.13883378E+04 E0= -.13883378E+04  d E =-.124310E-29  mag=    -0.0000
```

There the difference is −1388.3378 − (−1383.3874) = −4.950 eV. The error bar is √(0.012² + 0.293² + 0.014²), which is rounded to 0.30 eV.

Against the pure elements, with E_F = 0, E_f = −4.963 + (0.328) − (−6.668) + (+1)(−2.857) = −0.82 ± 0.30 eV. It becomes −0.82 − (−8.91) = 8.09 eV when As-rich and −0.82 − (−8.59) = 7.77 eV when As-poor.

##### Its transition levels

Its lowest states cross where E_F = (−0.82 − (−0.90))/1 = 0.08 eV, from +2 to +1.

#### The Al-on-As antisite, on site As3

##### Charge 0

VASP printed this energy after each step of the relaxation, in eV, and then these last iterations.

```
   1 F= -.13721839E+04 E0= -.13721816E+04  d E =-.467801E-02  mag=     0.1493
   1 F= -.13716285E+04 E0= -.13716284E+04  d E =-.137163E+04  mag=     0.0020
   2 F= -.13735295E+04 E0= -.13735295E+04  d E =-.137353E+04  mag=     0.0014
   3 F= -.13745155E+04 E0= -.13745155E+04  d E =-.137452E+04  mag=     0.0000
   4 F= -.13745558E+04 E0= -.13745558E+04  d E =-.137456E+04  mag=     0.0000
   5 F= -.13748143E+04 E0= -.13748143E+04  d E =-.137481E+04  mag=     0.0000
   6 F= -.13747558E+04 E0= -.13747558E+04  d E =-.137476E+04  mag=     0.0000
   7 F= -.13749175E+04 E0= -.13749175E+04  d E =-.137492E+04  mag=     0.0000
   8 F= -.13748964E+04 E0= -.13748964E+04  d E =-.137490E+04  mag=     0.0000
   9 F= -.13750155E+04 E0= -.13750155E+04  d E =-.137502E+04  mag=     0.0000
  10 F= -.13749392E+04 E0= -.13749392E+04  d E =-.137494E+04  mag=     0.0000
  11 F= -.13750498E+04 E0= -.13750498E+04  d E =-.137505E+04  mag=    -0.0000
  12 F= -.13750113E+04 E0= -.13750113E+04  d E =-.137501E+04  mag=     0.0000
  13 F= -.13750823E+04 E0= -.13750823E+04  d E =-.137508E+04  mag=     0.0000
  14 F= -.13750423E+04 E0= -.13750423E+04  d E =-.137504E+04  mag=    -0.0000
  15 F= -.13751130E+04 E0= -.13751130E+04  d E =-.137511E+04  mag=    -0.0000
  16 F= -.13751090E+04 E0= -.13751090E+04  d E =-.137511E+04  mag=     0.0000
  17 F= -.13751500E+04 E0= -.13751500E+04  d E =-.137515E+04  mag=     0.0000
  18 F= -.13751591E+04 E0= -.13751591E+04  d E =-.137516E+04  mag=     0.0000
  19 F= -.13751542E+04 E0= -.13751542E+04  d E =-.137515E+04  mag=     0.0000
  20 F= -.13751804E+04 E0= -.13751804E+04  d E =-.137518E+04  mag=     0.0000
  21 F= -.13751999E+04 E0= -.13751999E+04  d E =-.137520E+04  mag=    -0.0000
  22 F= -.13751990E+04 E0= -.13751990E+04  d E =-.137520E+04  mag=     0.0000
  23 F= -.13752047E+04 E0= -.13752047E+04  d E =-.137520E+04  mag=     0.0000
  24 F= -.13752031E+04 E0= -.13752031E+04  d E =-.137520E+04  mag=     0.0000
  25 F= -.13752102E+04 E0= -.13752102E+04  d E =-.137521E+04  mag=    -0.0000
   1 F= -.13752117E+04 E0= -.13752117E+04  d E =-.562968E-33  mag=    -0.0000
   1 F= -.13752324E+04 E0= -.13752324E+04  d E =-.158886E-27  mag=     2.0000
   1 F= -.13752170E+04 E0= -.13752170E+04  d E =-.137522E+04  mag=     2.0000
   2 F= -.13752335E+04 E0= -.13752335E+04  d E =-.137523E+04  mag=     2.0000
   3 F= -.13752277E+04 E0= -.13752277E+04  d E =-.137523E+04  mag=     2.0000
   4 F= -.13752510E+04 E0= -.13752510E+04  d E =-.137525E+04  mag=     2.0000
   5 F= -.13752253E+04 E0= -.13752253E+04  d E =-.137523E+04  mag=     2.0000
   6 F= -.13752597E+04 E0= -.13752597E+04  d E =-.137526E+04  mag=     2.0000
   7 F= -.13752611E+04 E0= -.13752611E+04  d E =-.137526E+04  mag=     2.0000
   8 F= -.13752621E+04 E0= -.13752621E+04  d E =-.137526E+04  mag=     2.0000
   9 F= -.13752434E+04 E0= -.13752434E+04  d E =-.137524E+04  mag=     2.0000
  10 F= -.13752560E+04 E0= -.13752560E+04  d E =-.137526E+04  mag=     2.0000
  11 F= -.13751124E+04 E0= -.13751124E+04  d E =-.137511E+04  mag=     2.0000
  12 F= -.13752478E+04 E0= -.13752478E+04  d E =-.137525E+04  mag=     2.0000
  13 F= -.13752341E+04 E0= -.13752341E+04  d E =-.137523E+04  mag=     2.0000
   1 F= -.13752357E+04 E0= -.13752357E+04  d E =-.375102E-12  mag=     2.0000
   1 F= -.13752635E+04 E0= -.13752635E+04  d E =-.264535E-15  mag=     2.0000

       N       E                     dE             d eps       ncg     rms          rms(c)
DAV:   1    -0.137526350687E+04   -0.13753E+04   -0.13710E-03   824   0.113E-01    0.107E-01
DAV:   2    -0.137526351619E+04   -0.93183E-05   -0.38760E-04   784   0.120E-01    0.789E-02
DAV:   3    -0.137526354504E+04   -0.28853E-04   -0.23468E-04   784   0.766E-02
   1 F= -.13752635E+04 E0= -.13752635E+04  d E =-.264535E-15  mag=     2.0000

  free  energy   TOTEN  =     -1375.26354504 eV
  energy  without entropy=    -1375.26354504  energy(sigma->0) =    -1375.26354504
```

It has 2 holes more than the nominal charges would give. It started from PET-MAD's structure, with the bonds round one or two ions bent to hold the extra charge, slightly shaken. In 43 steps F fell by 3.08 eV, E0 ended at −1375.2635 eV, and the largest force ended at 0.100 eV/Å. The cell's moment is 2.00 μB, against 0.00 without the defect. The last 16 of those steps, a run of their own, and the second sampling of k took 265 min of wall time on 16 CPU cores.

Its atoms are O 1 to 80, Al 81 to 97, As 98 to 112 and Xe 113 to 128. These are the relaxed atoms nearest to the defect, and any others that moved far, with the moments that VASP found in their spheres.

| Atom | From the defect (Å) | Offset x, y, z (Å) | Moved (Å) | Moment (μB) |
|---|---|---|---|---|
| Al89 (the defect's) | 0.00 | 0.00 0.00 0.00 | 0.15 | −0.02 |
| O17 | 1.71 | 1.55 −0.67 −0.23 | 0.36 | 0.43 |
| O18 | 1.71 | −1.33 −0.88 −0.62 | 0.18 | 0.33 |
| O19 | 1.72 | −0.09 1.61 −0.61 | 0.27 | 0.38 |
| O11 | 1.74 | 0.10 −0.09 1.73 | 0.08 | 0.39 |
| Al92 | 3.18 | −2.70 −1.67 0.09 | 0.06 | −0.01 |
| Al87 | 3.19 | 0.00 3.19 0.09 | 0.10 | −0.01 |
| Al83 | 3.35 | 2.89 −1.67 0.20 | 0.09 | 0.00 |
| O60 | 3.39 | −2.73 1.58 1.23 | 0.07 | −0.82 |
| O40 | 3.44 | 0.00 −3.24 1.13 | 0.14 | 0.83 |
| Al82 | 3.48 | 0.14 −0.09 3.48 | 0.11 | 0.00 |
| O20 | 3.51 | 2.87 1.55 1.28 | 0.07 | −0.83 |
| O23 | 3.64 | 0.02 3.15 1.83 | 0.06 | 0.00 |
| O43 | 3.66 | −2.69 −1.68 1.83 | 0.06 | 0.00 |

VASP's levels round the last filled one were these, in eV.

```
 spin component 1
 k-point     1 :       0.1880    0.1870    0.5000
  band No.  band energies     occupation
    363      -2.9131      1.00000
    364      -2.8952      1.00000
    365      -2.8794      1.00000
    366      -2.8729      1.00000
    367      -2.8639      1.00000
    368      -2.8570      1.00000
    369      -0.6814      0.00000
    370      -0.6735      0.00000
    371      -0.6687      0.00000
    372      -0.6611      0.00000
    373      -0.6030      0.00000
    374      -0.5927      0.00000
 spin component 2
 k-point     1 :       0.1880    0.1870    0.5000
  band No.  band energies     occupation
    361      -2.8949      1.00000
    362      -2.8793      1.00000
    363      -2.8729      1.00000
    364      -2.8692      1.00000
    365      -2.8637      1.00000
    366      -2.8566      1.00000
    367      -2.4652      0.00000
    368      -2.2290      0.00000
    369      -0.6807      0.00000
    370      -0.6740      0.00000
    371      -0.6653      0.00000
    372      -0.6599      0.00000
```

The mean potential at the atoms differs from the perfect cell's so that −0.003 eV is added to each, and the perfect cell's highest filled level, −2.853 eV, is taken away. The shares are from VASP's projections on the atoms.

| Spin | Band | Level (eV) | Filling | Atoms spanned | Largest shares |
|---|---|---|---|---|---|
| up | 368 | −0.01 | 1.00 | 6.8 | Xe122 25%, Xe124 21%, Xe116 15% |
| up | 369 | 2.17 | 0.00 | 4.2 | O52 25%, O70 25%, O12 23% |
| down | 366 | −0.01 | 1.00 | 6.9 | Xe122 25%, Xe124 20%, Xe116 15% |
| down | 367 | 0.39 | 0.00 | 3.3 | O19 42%, O18 36%, O17 6% |
| down | 368 | 0.62 | 0.00 | 2.6 | O11 44%, O17 43% |

E_defect − E_perfect = −1375.2635 − (−1383.3709) = 8.107 eV.

With the second sampling of k the same atoms gave this.

```
   1 F= -.13752829E+04 E0= -.13752829E+04  d E =-.778464E-35  mag=     2.0000
```

There the difference is −1375.2829 − (−1383.3874) = 8.104 eV. The error bar is √(0.003² + 0.006²), which is rounded to 0.01 eV.

Against the pure elements, with E_F = 0, E_f = 8.107 − (−6.668) + (−14.596) = 0.18 ± 0.01 eV. It becomes 0.18 − (−8.91) + (−4.53) = 4.56 eV when As-rich and 0.18 − (−8.59) + (−4.85) = 3.91 eV when As-poor.

##### Charge −1

VASP printed this energy after each step of the relaxation, in eV, and then these last iterations.

```
   1 F= -.13756199E+04 E0= -.13756198E+04  d E =-.292154E-03  mag=     1.0376
   1 F= -.13754333E+04 E0= -.13754333E+04  d E =-.137543E+04  mag=     1.0000
   2 F= -.13768235E+04 E0= -.13768211E+04  d E =-.137682E+04  mag=     1.0405
   3 F= -.13763221E+04 E0= -.13763221E+04  d E =-.137632E+04  mag=     1.0000
   4 F= -.13771618E+04 E0= -.13771612E+04  d E =-.137716E+04  mag=     1.0028
   5 F= -.13770048E+04 E0= -.13770048E+04  d E =-.137700E+04  mag=     1.0000
   6 F= -.13772131E+04 E0= -.13772130E+04  d E =-.137721E+04  mag=     1.0000
   7 F= -.13771301E+04 E0= -.13771301E+04  d E =-.137713E+04  mag=     1.0000
   8 F= -.13772343E+04 E0= -.13772343E+04  d E =-.137723E+04  mag=     1.0000
   9 F= -.13772221E+04 E0= -.13772221E+04  d E =-.137722E+04  mag=     1.0000
  10 F= -.13772436E+04 E0= -.13772436E+04  d E =-.137724E+04  mag=     1.0000
  11 F= -.13771879E+04 E0= -.13771879E+04  d E =-.137719E+04  mag=     1.0000
  12 F= -.13772516E+04 E0= -.13772516E+04  d E =-.137725E+04  mag=     1.0000
  13 F= -.13772284E+04 E0= -.13772284E+04  d E =-.137723E+04  mag=     1.0000
  14 F= -.13772551E+04 E0= -.13772551E+04  d E =-.137726E+04  mag=     1.0000
  15 F= -.13772342E+04 E0= -.13772342E+04  d E =-.137723E+04  mag=     1.0000
  16 F= -.13772561E+04 E0= -.13772561E+04  d E =-.137726E+04  mag=     1.0000
  17 F= -.13772452E+04 E0= -.13772452E+04  d E =-.137725E+04  mag=     1.0000
  18 F= -.13772572E+04 E0= -.13772572E+04  d E =-.137726E+04  mag=     1.0000
  19 F= -.13772249E+04 E0= -.13772249E+04  d E =-.137722E+04  mag=     1.0000
   1 F= -.13772583E+04 E0= -.13772583E+04  d E =-.215493E-12  mag=     1.0000
   1 F= -.13772376E+04 E0= -.13772376E+04  d E =-.111808E-12  mag=     1.0000
   1 F= -.13772568E+04 E0= -.13772568E+04  d E =-.103621E-12  mag=     1.0000

       N       E                     dE             d eps       ncg     rms          rms(c)
DAV:   1    -0.137725678071E+04   -0.13773E+04   -0.11520E-03   816   0.112E-01    0.120E-01
DAV:   2    -0.137725675391E+04    0.26806E-04   -0.25008E-04   760   0.934E-02    0.105E-01
DAV:   3    -0.137725677080E+04   -0.16895E-04   -0.16267E-04   760   0.623E-02
   1 F= -.13772568E+04 E0= -.13772568E+04  d E =-.103621E-12  mag=     1.0000

  free  energy   TOTEN  =     -1377.25677080 eV
  energy  without entropy=    -1377.25677080  energy(sigma->0) =    -1377.25677080
```

It has 1 hole more than the nominal charges would give. It started from the perfect crystal's positions, with the bonds round one or two ions bent to hold the extra charge, slightly shaken. In 23 steps F fell by 1.64 eV, E0 ended at −1377.2568 eV, and the largest force ended at 0.103 eV/Å. The cell's moment is 1.00 μB, against 0.00 without the defect. The relaxation and the second sampling of k took 349 min of wall time on 16 CPU cores.

Its atoms are O 1 to 80, Al 81 to 97, As 98 to 112 and Xe 113 to 128. These are the relaxed atoms nearest to the defect, and any others that moved far, with the moments that VASP found in their spheres.

| Atom | From the defect (Å) | Offset x, y, z (Å) | Moved (Å) | Moment (μB) |
|---|---|---|---|---|
| Al89 (the defect's) | 0.00 | 0.00 0.00 0.00 | 0.04 | −0.01 |
| O11 | 1.71 | 0.01 0.01 1.70 | 0.02 | 0.00 |
| O18 | 1.73 | −1.41 −0.78 −0.63 | 0.11 | 0.27 |
| O17 | 1.73 | 1.38 −0.82 −0.64 | 0.11 | 0.27 |
| O19 | 1.73 | 0.01 1.61 −0.63 | 0.11 | 0.27 |
| Al83 | 3.17 | 2.75 −1.57 0.04 | 0.04 | 0.00 |
| Al92 | 3.17 | −2.74 −1.59 0.05 | 0.02 | 0.00 |
| Al87 | 3.18 | 0.00 3.18 0.04 | 0.04 | 0.00 |
| Al82 | 3.37 | 0.01 0.01 3.37 | 0.09 | 0.00 |
| O40 | 3.39 | 0.01 −3.19 1.14 | 0.04 | 0.83 |
| O60 | 3.39 | −2.75 1.60 1.17 | 0.02 | −0.83 |
| O20 | 3.42 | 2.78 1.60 1.18 | 0.01 | −0.83 |
| O43 | 3.72 | −2.83 −1.63 1.79 | 0.08 | 0.00 |
| O3 | 3.73 | 2.84 −1.62 1.79 | 0.07 | 0.00 |

VASP's levels round the last filled one were these, in eV.

```
 spin component 1
 k-point     1 :       0.1880    0.1870    0.5000
  band No.  band energies     occupation
    363      -2.5417      1.00000
    364      -2.5248      1.00000
    365      -2.4262      1.00000
    366      -2.3538      1.00000
    367      -1.4786      1.00000
    368      -1.4697      1.00000
    369      -1.1934      0.00000
    370      -1.1850      0.00000
    371      -1.1786      0.00000
    372      -1.1725      0.00000
    373       0.2066      0.00000
    374       0.2166      0.00000
 spin component 2
 k-point     1 :       0.1880    0.1870    0.5000
  band No.  band energies     occupation
    362      -2.4331      1.00000
    363      -2.2865      1.00000
    364      -1.8990      1.00000
    365      -1.8458      1.00000
    366      -1.4007      1.00000
    367      -1.3974      1.00000
    368      -1.1934      0.00000
    369      -1.1856      0.00000
    370      -1.1805      0.00000
    371      -1.1730      0.00000
    372      -1.0755      0.00000
    373       0.1453      0.00000
```

The mean potential at the atoms differs from the perfect cell's so that −0.133 eV is added to each, and the perfect cell's highest filled level, −2.853 eV, is taken away. The shares are from VASP's projections on the atoms.

| Spin | Band | Level (eV) | Filling | Atoms spanned | Largest shares |
|---|---|---|---|---|---|
| up | 363 | 0.18 | 1.00 | 7.5 | O19 26%, O17 15%, Xe119 14% |
| up | 364 | 0.20 | 1.00 | 7.1 | O18 25%, O17 18%, Xe120 14% |
| up | 365 | 0.29 | 1.00 | 7.6 | O17 21%, O18 21%, O19 12% |
| up | 366 | 0.37 | 1.00 | 5.3 | O18 26%, O17 25%, O19 22% |
| up | 367 | 1.24 | 1.00 | 1.8 | O11 74%, O19 11%, O18 6% |
| up | 368 | 1.25 | 1.00 | 1.8 | O11 74%, O17 11%, O18 8% |
| up | 369 | 1.53 | 0.00 | 4 | O12 30%, O30 30%, O52 19% |
| up | 370 | 1.54 | 0.00 | 3.1 | O12 39%, O30 39%, O52 10% |
| up | 371 | 1.54 | 0.00 | 3.1 | O52 39%, O70 39%, O12 9% |
| up | 372 | 1.55 | 0.00 | 4.1 | O52 30%, O70 29%, O12 19% |
| down | 362 | 0.29 | 1.00 | 5.9 | O18 28%, O17 23%, O11 16% |
| down | 363 | 0.43 | 1.00 | 7 | O18 22%, O17 21%, O19 16% |
| down | 364 | 0.82 | 1.00 | 4.4 | O19 37%, O18 21%, O17 20% |
| down | 365 | 0.87 | 1.00 | 4.7 | O17 31%, O18 30%, O19 14% |
| down | 366 | 1.32 | 1.00 | 2.2 | O11 66%, O18 11%, O19 11% |
| down | 367 | 1.32 | 1.00 | 2.2 | O11 65%, O17 14%, O18 7% |
| down | 368 | 1.53 | 0.00 | 4.2 | O32 25%, O10 25%, O72 24% |
| down | 369 | 1.53 | 0.00 | 4.1 | O32 29%, O10 29%, O72 20% |
| down | 370 | 1.54 | 0.00 | 4.1 | O72 29%, O50 28%, O32 20% |
| down | 371 | 1.55 | 0.00 | 4.2 | O72 25%, O50 25%, O32 24% |
| down | 372 | 1.64 | 0.00 | 3.6 | O19 31%, O17 30%, O18 30% |

VASP's potentials at the atoms were these, in eV.

```
       1 -80.9309       2 -82.9194       3 -79.4958       4 -79.3758       5 -79.3827
       6 -79.5205       7 -80.8860       8 -80.8873       9 -80.8738      10 -84.3695
      11 -76.8505      12 -84.3816      13 -80.8601      14 -80.7009      15 -80.6991
      16 -80.6924      17 -77.9374      18 -77.9273      19 -78.0395      20 -82.9668
      21 -80.9380      22 -82.9679      23 -79.5060      24 -79.5333      25 -79.5375
      26 -79.3794      27 -80.8880      28 -80.8870      29 -80.8796      30 -84.3786
      31 -79.6727      32 -84.3776      33 -80.8623      34 -80.7020      35 -80.7009
      36 -80.6852      37 -79.4812      38 -79.4802      39 -79.4728      40 -82.9317
      41 -80.9326      42 -83.0569      43 -79.5047      44 -79.5324      45 -79.5311
      46 -79.5292      47 -80.8902      48 -80.8843      49 -80.8780      50 -84.3736
      51 -79.6600      52 -84.3782      53 -80.8665      54 -80.6998      55 -80.6916
      56 -80.6944      57 -79.4557      58 -79.4266      59 -79.5639      60 -82.9783
      61 -80.9332      62 -82.9688      63 -79.7850      64 -79.6959      65 -79.6898
      66 -79.6886      67 -80.8876      68 -80.8869      69 -80.8798      70 -84.3739
      71 -79.6810      72 -84.3830      73 -80.8631      74 -80.7039      75 -80.6975
      76 -80.6895      77 -79.5827      78 -79.5833      79 -79.4798      80 -83.0549
      81 -83.9292      82 -81.6492      83 -82.0203      84 -83.7774      85 -83.9299
      86 -82.6711      87 -82.0527      88 -83.7778      89 -80.2264      90 -83.9303
      91 -82.6626      92 -82.0135      93 -83.7749      94 -83.9288      95 -82.6646
      96 -82.6761      97 -83.7807      98 -62.8539      99 -61.4403     100 -62.6862
     101 -62.8569     102 -61.4494     103 -61.4864     104 -62.6870     105 -62.8545
     106 -61.4463     107 -61.4658     108 -62.6867     109 -62.8558     110 -61.6746
     111 -61.4815     112 -62.6871     113   3.0796     114   3.6011     115   2.8693
     116   3.0696     117   3.5940     118   2.8701     119   3.8209     120   3.8289
     121   3.0794     122   3.5826     123   2.8672     124   3.0780     125   3.5999
     126   2.8654     127   3.6878     128   3.8183
```

The point-charge model gives +0.282 eV for the images. Beyond 5.54 Å the 92 far atoms' potentials differ from the model's by +0.070 V, with a scatter of 0.299 V. So E_corr = 0.282 − (−1)(0.070) = +0.352 eV.

E_defect − E_perfect = −1377.2568 − (−1383.3709) = 6.114 eV.

With the second sampling of k the same atoms gave this.

```
   1 F= -.13772722E+04 E0= -.13772722E+04  d E =-.390287E-13  mag=     1.0000
```

There the difference is −1377.2722 − (−1383.3874) = 6.115 eV. The error bar is √(0.001² + 0.299² + 0.007²), which is rounded to 0.30 eV.

Against the pure elements, with E_F = 0, E_f = 6.114 + (0.352) − (−6.668) + (−14.596) + (−1)(−2.857) = 1.40 ± 0.30 eV. It becomes 1.40 − (−8.91) + (−4.53) = 5.77 eV when As-rich and 1.40 − (−8.59) + (−4.85) = 5.13 eV when As-poor.

##### Its transition levels

Its lowest states cross where E_F = (1.40 − (0.18))/1 = 1.22 eV, from 0 to −1. This leaves out charge −2, for which no run reached a usable energy, and which could add a level or replace one.

#### The Al-on-Xe antisite, on site Xe8

##### Charge +1

VASP printed this energy after each step of the relaxation, in eV, and then these last iterations.

```
   1 F= -.13640828E+04 E0= -.13640828E+04  d E =-.176734E-36  mag=    -0.0000
   1 F= -.13631651E+04 E0= -.13631651E+04  d E =-.136317E+04  mag=     0.0000
   2 F= -.13643888E+04 E0= -.13643888E+04  d E =-.136439E+04  mag=    -0.0000
   3 F= -.13643284E+04 E0= -.13643284E+04  d E =-.136433E+04  mag=     0.0000
   4 F= -.13644348E+04 E0= -.13644348E+04  d E =-.136443E+04  mag=    -0.0000
   5 F= -.13644535E+04 E0= -.13644535E+04  d E =-.136445E+04  mag=    -0.0000
   6 F= -.13644486E+04 E0= -.13644486E+04  d E =-.136445E+04  mag=    -0.0000
   7 F= -.13644542E+04 E0= -.13644542E+04  d E =-.136445E+04  mag=     0.0000
   8 F= -.13644642E+04 E0= -.13644642E+04  d E =-.136446E+04  mag=    -0.0000
   9 F= -.13644606E+04 E0= -.13644606E+04  d E =-.136446E+04  mag=    -0.0000
  10 F= -.13644823E+04 E0= -.13644823E+04  d E =-.136448E+04  mag=     0.0000
  11 F= -.13644907E+04 E0= -.13644907E+04  d E =-.136449E+04  mag=     0.0000
  12 F= -.13645128E+04 E0= -.13645128E+04  d E =-.136451E+04  mag=     0.0000
  13 F= -.13645229E+04 E0= -.13645229E+04  d E =-.136452E+04  mag=    -0.0000
  14 F= -.13645552E+04 E0= -.13645552E+04  d E =-.136456E+04  mag=    -0.0000
  15 F= -.13646018E+04 E0= -.13646018E+04  d E =-.136460E+04  mag=    -0.0000
  16 F= -.13646210E+04 E0= -.13646210E+04  d E =-.136462E+04  mag=    -0.0000
  17 F= -.13646271E+04 E0= -.13646271E+04  d E =-.136463E+04  mag=    -0.0000
  18 F= -.13646706E+04 E0= -.13646706E+04  d E =-.136467E+04  mag=    -0.0000
  19 F= -.13646965E+04 E0= -.13646965E+04  d E =-.136470E+04  mag=    -0.0000
  20 F= -.13647087E+04 E0= -.13647087E+04  d E =-.136471E+04  mag=    -0.0000
  21 F= -.13647074E+04 E0= -.13647074E+04  d E =-.136471E+04  mag=    -0.0000
  22 F= -.13647188E+04 E0= -.13647188E+04  d E =-.136472E+04  mag=    -0.0000
  23 F= -.13647215E+04 E0= -.13647215E+04  d E =-.136472E+04  mag=    -0.0000
  24 F= -.13647278E+04 E0= -.13647278E+04  d E =-.136473E+04  mag=     0.0000
  25 F= -.13647133E+04 E0= -.13647133E+04  d E =-.136471E+04  mag=    -0.0000
  26 F= -.13647238E+04 E0= -.13647238E+04  d E =-.136472E+04  mag=    -0.0000
  27 F= -.13647099E+04 E0= -.13647099E+04  d E =-.136471E+04  mag=    -0.0000
  28 F= -.13647285E+04 E0= -.13647285E+04  d E =-.136473E+04  mag=    -0.0000
  29 F= -.13647154E+04 E0= -.13647154E+04  d E =-.136472E+04  mag=    -0.0000
  30 F= -.13647267E+04 E0= -.13647267E+04  d E =-.136473E+04  mag=     0.0000
  31 F= -.13647081E+04 E0= -.13647081E+04  d E =-.136471E+04  mag=    -0.0000
   1 F= -.13647082E+04 E0= -.13647082E+04  d E =-.257431E-11  mag=    -0.0000
   1 F= -.13647280E+04 E0= -.13647280E+04  d E =-.124406E-22  mag=    -0.0000

       N       E                     dE             d eps       ncg     rms          rms(c)
...
DAV:  13    -0.136472950191E+04    0.36067E-02   -0.16252E-02  2120   0.315E-01    0.234E-01
DAV:  14    -0.136472943828E+04    0.63628E-04   -0.81211E-03  2120   0.157E-01    0.158E-01
DAV:  15    -0.136472895662E+04    0.48166E-03   -0.65569E-04  1000   0.961E-02    0.153E-01
DAV:  16    -0.136472835458E+04    0.60204E-03   -0.76747E-03  2376   0.256E-01    0.163E-01
DAV:  17    -0.136472799156E+04    0.36302E-03   -0.46002E-03  1752   0.148E-01    0.108E-01
DAV:  18    -0.136472799237E+04   -0.81223E-06   -0.36126E-04   864   0.717E-02
   1 F= -.13647280E+04 E0= -.13647280E+04  d E =-.124406E-22  mag=    -0.0000

  free  energy   TOTEN  =     -1364.72799237 eV
  energy  without entropy=    -1364.72799237  energy(sigma->0) =    -1364.72799237
```

At this charge every ion could keep its nominal one. It started from the perfect crystal's positions, slightly shaken. In 34 steps F fell by 0.65 eV, E0 ended at −1364.7280 eV, and the largest force ended at 0.215 eV/Å. The cell's moment is 0.00 μB, against 0.00 without the defect. The relaxation and the second sampling of k took 226 min of wall time on 16 CPU cores.

Its atoms are O 1 to 80, Al 81 to 97, As 98 to 113 and Xe 114 to 128. These are the relaxed atoms nearest to the defect, and any others that moved far, with the moments that VASP found in their spheres.

| Atom | From the defect (Å) | Offset x, y, z (Å) | Moved (Å) | Moment (μB) |
|---|---|---|---|---|
| Al89 (the defect's) | 0.00 | 0.00 0.00 0.00 | 1.48 | 0.00 |
| O58 | 2.12 | 0.80 −0.99 1.69 | 0.19 | 0.00 |
| O17 | 2.76 | −1.85 −1.09 1.74 | 0.13 | 0.00 |
| O59 | 3.08 | 2.25 1.20 1.73 | 0.08 | −0.01 |
| Al83 | 3.20 | −0.52 −1.99 2.45 | 0.09 | 0.00 |
| As108 | 3.30 | 2.27 −0.35 2.37 | 0.04 | 0.00 |
| O55 | 3.52 | 0.84 −1.20 −3.20 | 0.04 | 0.00 |
| O20 | 3.76 | −0.52 1.26 3.50 | 0.05 | −0.81 |
| O19 | 3.85 | −3.23 1.19 1.74 | 0.03 | −0.01 |
| O14 | 3.88 | −1.85 −1.19 −3.20 | 0.06 | 0.00 |
| O39 | 4.03 | −0.45 −3.58 1.79 | 0.04 | 0.01 |
| As100 | 4.03 | −3.26 −0.37 2.34 | 0.01 | 0.00 |
| O77 | 4.08 | 0.83 3.60 1.72 | 0.04 | 0.00 |
| O76 | 4.10 | 2.24 1.23 −3.20 | 0.06 | 0.01 |

VASP's levels round the last filled one were these, in eV.

```
 spin component 1
 k-point     1 :       0.1880    0.1870    0.5000
  band No.  band energies     occupation
    360      -2.3642      1.00000
    361      -2.3393      1.00000
    362      -2.3267      1.00000
    363      -2.3232      1.00000
    364      -2.3148      1.00000
    365      -2.3057      1.00000
    366      -1.1380      0.00000
    367      -1.1254      0.00000
    368      -1.1169      0.00000
    369      -1.1088      0.00000
    370      -0.2567      0.00000
    371      -0.2490      0.00000
 spin component 2
 k-point     1 :       0.1880    0.1870    0.5000
  band No.  band energies     occupation
    360      -2.3641      1.00000
    361      -2.3395      1.00000
    362      -2.3267      1.00000
    363      -2.3232      1.00000
    364      -2.3151      1.00000
    365      -2.3056      1.00000
    366      -1.1220      0.00000
    367      -1.1092      0.00000
    368      -1.0942      0.00000
    369      -1.0744      0.00000
    370      -0.2545      0.00000
    371      -0.2447      0.00000
```

The mean potential at the atoms differs from the perfect cell's so that +0.062 eV is added to each, and the perfect cell's highest filled level, −2.853 eV, is taken away. The shares are from VASP's projections on the atoms.

| Spin | Band | Level (eV) | Filling | Atoms spanned | Largest shares |
|---|---|---|---|---|---|
| up | 360 | 0.55 | 1.00 | 8.5 | Xe117 19%, Xe126 17%, Xe119 14% |
| up | 361 | 0.58 | 1.00 | 7.6 | Xe117 23%, Xe126 16%, Xe116 13% |
| up | 362 | 0.59 | 1.00 | 7.8 | Xe119 22%, Xe123 14%, Xe124 14% |
| up | 363 | 0.59 | 1.00 | 5.6 | Xe121 33%, Xe119 18%, Xe123 13% |
| up | 364 | 0.60 | 1.00 | 4.9 | Xe126 36%, Xe124 23%, Xe114 10% |
| up | 365 | 0.61 | 1.00 | 3.8 | Xe114 41%, Xe116 22%, Xe123 20% |
| up | 366 | 1.78 | 0.00 | 4.2 | O62 26%, O60 25%, O22 23% |
| up | 367 | 1.79 | 0.00 | 3 | O22 41%, O20 39%, O62 9% |
| up | 368 | 1.80 | 0.00 | 4.2 | O22 26%, O20 25%, O62 24% |
| up | 369 | 1.81 | 0.00 | 3 | O62 40%, O60 39%, O22 9% |
| down | 360 | 0.55 | 1.00 | 8.5 | Xe117 19%, Xe126 17%, Xe119 14% |
| down | 361 | 0.57 | 1.00 | 7.5 | Xe117 23%, Xe126 16%, Xe116 13% |
| down | 362 | 0.59 | 1.00 | 7.8 | Xe119 23%, Xe123 14%, Xe124 14% |
| down | 363 | 0.59 | 1.00 | 5.6 | Xe121 33%, Xe119 17%, Xe123 14% |
| down | 364 | 0.60 | 1.00 | 4.9 | Xe126 36%, Xe124 23%, Xe114 10% |
| down | 365 | 0.61 | 1.00 | 3.8 | Xe114 41%, Xe116 22%, Xe123 20% |
| down | 366 | 1.79 | 0.00 | 3.4 | O2 37%, O40 36%, O42 12% |
| down | 367 | 1.81 | 0.00 | 3.4 | O42 37%, O80 36%, O2 12% |
| down | 368 | 1.82 | 0.00 | 2.9 | O2 41%, O40 40%, O42 8% |
| down | 369 | 1.84 | 0.00 | 3 | O42 41%, O80 40%, O2 8% |

VASP's potentials at the atoms were these, in eV.

```
       1 -79.9879       2 -84.2957       3 -80.9878       4 -80.6554       5 -80.5830
       6 -80.6349       7 -79.8109       8 -79.8088       9 -79.7899      10 -83.4388
      11 -80.9908      12 -83.4390      13 -80.1585      14 -80.1235      15 -80.0254
      16 -80.0900      17 -81.3388      18 -81.0017      19 -80.9275      20 -84.3266
      21 -79.9697      22 -84.3211      23 -80.7246      24 -80.5436      25 -80.5170
      26 -80.5426      27 -79.8018      28 -79.7929      29 -79.8055      30 -83.4460
      31 -80.8060      32 -83.4333      33 -80.0629      34 -80.0132      35 -79.9995
      36 -80.0156      37 -80.7997      38 -80.7702      39 -80.9553      40 -84.2887
      41 -80.0255      42 -84.2822      43 -80.8107      44 -80.6168      45 -80.6596
      46 -80.5612      47 -79.8189      48 -79.8198      49 -79.8152      50 -83.4426
      51 -81.3808      52 -83.4386      53 -80.0459      54 -80.0325      55 -80.1598
      56 -79.9798      57 -81.3086      58 -82.2082      59 -81.3628      60 -84.3041
      61 -79.9862      62 -84.3114      63 -80.7941      64 -80.5582      65 -80.5656
      66 -80.5970      67 -79.8043      68 -79.8111      69 -79.7873      70 -83.4438
      71 -80.8263      72 -83.4389      73 -80.0761      74 -80.0171      75 -80.0320
      76 -80.0589      77 -80.8123      78 -80.8363      79 -80.7958      80 -84.2790
      81 -82.9058      82 -83.6913      83 -84.4033      84 -83.0774      85 -82.8761
      86 -83.6078      87 -83.8069      88 -83.0335      89 -85.0761      90 -82.8786
      91 -83.8198      92 -84.0503      93 -83.1112      94 -82.8889      95 -83.6303
      96 -83.9658      97 -83.0773      98 -61.7897      99 -62.6624     100 -62.9979
     101 -62.0697     102 -61.7701     103 -62.5090     104 -62.7272     105 -61.9671
     106 -61.7983     107 -62.5738     108 -63.4763     109 -61.9676     110 -61.7866
     111 -62.5622     112 -62.7970     113 -61.9842     114   4.1421     115   3.7780
     116   4.1960     117   4.1197     118   3.7730     119   4.1930     120   3.3128
     121   4.1336     122   3.7946     123   4.1987     124   4.1283     125   3.7760
     126   4.1992     127   3.1322     128   3.3128
```

The point-charge model gives +0.282 eV for the images. Beyond 5.54 Å the 88 far atoms' potentials differ from the model's by +0.012 V, with a scatter of 0.329 V. So E_corr = 0.282 − (+1)(0.012) = +0.270 eV.

E_defect − E_perfect = −1364.7280 − (−1383.3709) = 18.643 eV.

With the second sampling of k the same atoms gave this.

```
   1 F= -.13647450E+04 E0= -.13647450E+04  d E =-.252985E-25  mag=    -0.0000
```

There the difference is −1364.7450 − (−1383.3874) = 18.642 eV. The error bar is √(0.000² + 0.329² + 0.006²), which is rounded to 0.33 eV.

Against the pure elements, with E_F = 0, E_f = 18.643 + (0.270) − (−6.668) + (−23.524) + (+1)(−2.857) = −0.80 ± 0.33 eV. It becomes −0.80 − (−8.91) + (0.02) = 8.13 eV when As-rich and −0.80 − (−8.59) + (0.02) = 7.81 eV when As-poor.

#### The As interstitial, from void 8

##### Charge +4

VASP printed this energy after each step of the relaxation, in eV, and then these last iterations.

```
   1 F= -.13848289E+04 E0= -.13848137E+04  d E =-.304165E-01  mag=    -0.7977
   1 F= -.13850152E+04 E0= -.13850023E+04  d E =-.138502E+04  mag=    -0.5197
   2 F= -.13815845E+04 E0= -.13815701E+04  d E =-.138158E+04  mag=    -0.5789
   3 F= -.13853443E+04 E0= -.13853289E+04  d E =-.138534E+04  mag=    -0.7972
   4 F= -.13861114E+04 E0= -.13860959E+04  d E =-.138611E+04  mag=    -0.8847
   5 F= -.13863822E+04 E0= -.13863669E+04  d E =-.138638E+04  mag=    -1.0000
   6 F= -.13863424E+04 E0= -.13863275E+04  d E =-.138634E+04  mag=    -1.0000
   7 F= -.13863428E+04 E0= -.13863279E+04  d E =-.138634E+04  mag=    -1.0000
   8 F= -.13863910E+04 E0= -.13863771E+04  d E =-.138639E+04  mag=    -1.0000
   9 F= -.13865064E+04 E0= -.13864915E+04  d E =-.138651E+04  mag=    -1.0000
  10 F= -.13865061E+04 E0= -.13864918E+04  d E =-.138651E+04  mag=    -1.0000
  11 F= -.13859692E+04 E0= -.13859569E+04  d E =-.138597E+04  mag=    -1.0000
  12 F= -.13843348E+04 E0= -.13843264E+04  d E =-.138433E+04  mag=    -1.0000
  13 F= -.13818687E+04 E0= -.13818598E+04  d E =-.138187E+04  mag=    -1.0000
  14 F= -.13839033E+04 E0= -.13838943E+04  d E =-.138390E+04  mag=    -1.0000
  15 F= -.13847854E+04 E0= -.13847760E+04  d E =-.138479E+04  mag=    -1.0000
  16 F= -.13850340E+04 E0= -.13850251E+04  d E =-.138503E+04  mag=    -1.0000
   1 F= -.13850458E+04 E0= -.13850380E+04  d E =-.156246E-01  mag=    -1.0000
   1 F= -.13853644E+04 E0= -.13853535E+04  d E =-.216245E-01  mag=    -0.7503
   1 F= -.13862505E+04 E0= -.13862372E+04  d E =-.138625E+04  mag=    -0.5996
   2 F= -.13870075E+04 E0= -.13869938E+04  d E =-.138701E+04  mag=    -0.6319
   3 F= -.13870210E+04 E0= -.13870065E+04  d E =-.138702E+04  mag=    -0.4955
   4 F= -.13873025E+04 E0= -.13872875E+04  d E =-.138730E+04  mag=    -0.4716
   5 F= -.13850073E+04 E0= -.13849941E+04  d E =-.138501E+04  mag=    -0.4077
   6 F= -.13872928E+04 E0= -.13872779E+04  d E =-.138729E+04  mag=    -0.4503
   7 F= -.13870299E+04 E0= -.13870163E+04  d E =-.138703E+04  mag=    -0.4311
   8 F= -.13873784E+04 E0= -.13873642E+04  d E =-.138738E+04  mag=    -0.4342
   9 F= -.13871082E+04 E0= -.13870944E+04  d E =-.138711E+04  mag=    -0.3824
  10 F= -.13874055E+04 E0= -.13873908E+04  d E =-.138741E+04  mag=    -0.4028
  11 F= -.13869851E+04 E0= -.13869712E+04  d E =-.138699E+04  mag=    -0.3430
   1 F= -.13874316E+04 E0= -.13874170E+04  d E =-.292884E-01  mag=    -0.4063
   1 F= -.13874331E+04 E0= -.13874186E+04  d E =-.290354E-01  mag=     1.1420
   1 F= -.13873939E+04 E0= -.13873788E+04  d E =-.138739E+04  mag=     1.1833
   2 F= -.13874913E+04 E0= -.13874762E+04  d E =-.138749E+04  mag=     1.1544
   3 F= -.13875194E+04 E0= -.13875041E+04  d E =-.138752E+04  mag=     1.1960
   4 F= -.13872724E+04 E0= -.13872566E+04  d E =-.138727E+04  mag=     1.2102
   5 F= -.13875205E+04 E0= -.13875050E+04  d E =-.138752E+04  mag=     1.2030
   6 F= -.13875248E+04 E0= -.13875091E+04  d E =-.138752E+04  mag=     1.1671
   7 F= -.13872879E+04 E0= -.13872728E+04  d E =-.138729E+04  mag=     1.1274
   8 F= -.13874100E+04 E0= -.13873941E+04  d E =-.138741E+04  mag=     1.2660
   9 F= -.13868916E+04 E0= -.13868800E+04  d E =-.138689E+04  mag=     0.6869
  10 F= -.13858566E+04 E0= -.13858479E+04  d E =-.138586E+04  mag=     0.9851
  11 F= -.13874067E+04 E0= -.13873930E+04  d E =-.138741E+04  mag=     1.1837
  12 F= -.13873989E+04 E0= -.13873855E+04  d E =-.138740E+04  mag=     0.8814
   1 F= -.13875612E+04 E0= -.13875461E+04  d E =-.301836E-01  mag=     1.1436
   1 F= -.13874508E+04 E0= -.13874377E+04  d E =-.260752E-01  mag=     1.0770
   1 F= -.13875478E+04 E0= -.13875342E+04  d E =-.270823E-01  mag=     1.0538
   1 F= -.13875404E+04 E0= -.13875273E+04  d E =-.262475E-01  mag=     1.0682
   1 F= -.13875050E+04 E0= -.13874914E+04  d E =-.270881E-01  mag=     1.1495
   1 F= -.13875512E+04 E0= -.13875372E+04  d E =-.280507E-01  mag=     1.1372
   1 F= -.13875634E+04 E0= -.13875496E+04  d E =-.275376E-01  mag=     1.1573
   1 F= -.13874215E+04 E0= -.13874082E+04  d E =-.265573E-01  mag=     1.2030
   1 F= -.13875639E+04 E0= -.13875503E+04  d E =-.271895E-01  mag=     1.1699

       N       E                     dE             d eps       ncg     rms          rms(c)
DAV:   1    -0.138756685650E+04   -0.13876E+04   -0.20969E-02  1605   0.353E-01    0.898E-01
DAV:   2    -0.138756242077E+04    0.44357E-02   -0.54749E-03  1110   0.155E-01    0.626E-01
DAV:   3    -0.138756394218E+04   -0.15214E-02   -0.10466E-03   885   0.131E-01
   1 F= -.13875639E+04 E0= -.13875503E+04  d E =-.271895E-01  mag=     1.1699

  free  energy   TOTEN  =     -1387.56394218 eV
  energy  without entropy=    -1387.53675268  energy(sigma->0) =    -1387.55034743
```

It started from PET-MAD's structure, with the bonds round one or two ions bent to hold the extra charge, slightly shaken. In 53 steps F fell by 2.74 eV, E0 ended at −1387.5503 eV, and the largest force ended at 0.222 eV/Å. The cell's moment is 1.54 μB, against 0.00 without the defect. The last 22 of those steps, a run of their own, and the second sampling of k took 337 min of wall time on 60 CPU cores.

Its atoms are O 1 to 80, Al 81 to 96, As 97 to 113 and Xe 114 to 129. These are the relaxed atoms nearest to the defect, and any others that moved far, with the moments that VASP found in their spheres.

| Atom | From the defect (Å) | Offset x, y, z (Å) | Moved (Å) | Moment (μB) |
|---|---|---|---|---|
| As113 (the defect's) | 0.00 | 0.00 0.00 0.00 |  | 0.45 |
| O5 | 1.91 | −0.01 −0.01 −1.91 | 0.01 | 0.01 |
| Xe126 | 2.89 | −1.33 2.54 0.35 | 0.34 | 0.00 |
| Xe115 | 2.92 | 1.51 −2.47 0.33 | 0.41 | 0.00 |
| As106 | 3.15 | −1.46 −0.84 −2.66 | 0.20 | 0.01 |
| Al82 | 3.22 | 1.50 0.85 −2.72 | 0.24 | 0.00 |
| O46 | 3.35 | −1.33 −2.35 −1.98 | 0.09 | 0.01 |
| O44 | 3.35 | −2.70 0.03 −1.98 | 0.10 | 0.01 |
| Xe125 | 3.36 | −0.80 −0.37 3.25 | 0.80 | 0.01 |
| O26 | 3.43 | 1.35 2.42 −2.02 | 0.12 | 0.00 |
| O4 | 3.43 | 2.78 −0.06 −2.01 | 0.11 | 0.00 |
| Xe118 | 3.79 | 3.13 1.85 1.08 | 1.27 | 0.05 |
| O43 | 4.52 | −1.24 −0.70 −4.29 | 0.21 | 0.00 |
| O62 | 4.60 | −1.34 2.38 −3.69 | 0.14 | −0.81 |
| Xe114 | 5.81 | 1.02 3.92 4.17 | 0.71 | 0.07 |
| Xe117 | 6.16 | 4.37 −0.68 4.28 | 0.73 | 0.11 |
| Xe122 | 6.48 | −4.02 3.75 3.44 | 0.35 | 0.00 |
| Xe127 | 8.08 | −3.93 −2.30 6.68 | 0.35 | 0.14 |

These pairs are much closer than any of their kind in the perfect crystal: Xe–As at 2.89 Å, Xe–As at 2.92 Å and Xe–As at 3.36 Å.

VASP's levels round the last filled one were these, in eV.

```
 spin component 1
 k-point     1 :       0.1880    0.1870    0.5000
  band No.  band energies     occupation
    364      -2.7913      0.99996
    365      -2.7810      0.99931
    366      -2.7713      0.99400
    367      -2.7651      0.98108
    368      -2.7565      0.92864
    369      -2.7487      0.81954
    370      -2.7374      0.54656
    371      -0.6367      0.00000
    372      -0.6172      0.00000
    373      -0.5838      0.00000
    374      -0.5706      0.00000
    375      -0.5477      0.00000
 spin component 2
 k-point     1 :       0.1880    0.1870    0.5000
  band No.  band energies     occupation
    363      -2.8337      1.00000
    364      -2.8300      1.00000
    365      -2.8077      1.00000
    366      -2.7616      0.96633
    367      -2.7482      0.81167
    368      -2.7413      0.65316
    369      -2.7283      0.29977
    370      -1.0817      0.00000
    371      -0.6894      0.00000
    372      -0.6391      0.00000
    373      -0.5931      0.00000
    374      -0.5505      0.00000
```

The mean potential at the atoms differs from the perfect cell's so that −0.163 eV is added to each, and the perfect cell's highest filled level, −2.853 eV, is taken away. The shares are from VASP's projections on the atoms.

| Spin | Band | Level (eV) | Filling | Atoms spanned | Largest shares |
|---|---|---|---|---|---|
| up | 369 | −0.06 | 0.82 | 11.1 | Xe120 18%, Xe121 16%, O74 8% |
| up | 370 | −0.05 | 0.55 | 6.9 | Xe129 22%, Xe128 21%, Xe120 16% |
| up | 371 | 2.05 | 0.00 | 4.2 | O60 33%, O62 31%, As113 17% |
| up | 372 | 2.07 | 0.00 | 2.4 | O20 47%, O22 44% |
| up | 373 | 2.11 | 0.00 | 2.8 | O20 43%, O22 41%, O60 7% |
| up | 374 | 2.12 | 0.00 | 3 | O60 41%, O62 39%, O20 8% |
| down | 368 | −0.05 | 0.65 | 6.7 | Xe124 32%, Xe114 16%, Xe119 9% |
| down | 369 | −0.04 | 0.30 | 6.2 | Xe127 24%, Xe116 22%, Xe117 18% |
| down | 370 | 1.61 | 0.00 | 1.7 | As113 75%, Xe118 7%, Xe126 3% |
| down | 371 | 2.00 | 0.00 | 2.2 | O80 50%, O42 46% |
| down | 372 | 2.05 | 0.00 | 2.1 | O80 49%, O42 47% |
| down | 373 | 2.10 | 0.00 | 2.2 | O40 49%, O2 46% |

The defect, or an ion beside it, has taken one or more electrons from the host, each of which leaves a hole. The orbital that holds the hole, or part of it, spans 11.1 atoms and lies near the valence band's edge, so the hole has gone to the band. From this start the defect doesn't localise that carrier, so this isn't counted as a charge state of its own. The carrier is taken as free, which leaves out any weaker binding.

#### The As-on-Al antisite, on site Al8

##### Charge +1

VASP printed this energy after each step of the relaxation, in eV, and then these last iterations.

```
   1 F= -.13797405E+04 E0= -.13797392E+04  d E =-.258915E-02  mag=     0.9989
   1 F= -.13809667E+04 E0= -.13809645E+04  d E =-.138097E+04  mag=     0.8339
   2 F= -.13811880E+04 E0= -.13811847E+04  d E =-.138119E+04  mag=     0.7124
   3 F= -.13818555E+04 E0= -.13818555E+04  d E =-.138186E+04  mag=     0.9998
   4 F= -.13816721E+04 E0= -.13816721E+04  d E =-.138167E+04  mag=     1.0000
   5 F= -.13821088E+04 E0= -.13821088E+04  d E =-.138211E+04  mag=     1.0000
   6 F= -.13820085E+04 E0= -.13820085E+04  d E =-.138201E+04  mag=     1.0000
   7 F= -.13821551E+04 E0= -.13821551E+04  d E =-.138216E+04  mag=     1.0000
   8 F= -.13821802E+04 E0= -.13821802E+04  d E =-.138218E+04  mag=     1.0000
   9 F= -.13822017E+04 E0= -.13822017E+04  d E =-.138220E+04  mag=     1.0000
  10 F= -.13822726E+04 E0= -.13822726E+04  d E =-.138227E+04  mag=     1.0000
  11 F= -.13823348E+04 E0= -.13823348E+04  d E =-.138233E+04  mag=     1.0000
  12 F= -.13823609E+04 E0= -.13823609E+04  d E =-.138236E+04  mag=     1.0000
  13 F= -.13823779E+04 E0= -.13823779E+04  d E =-.138238E+04  mag=     1.0000
  14 F= -.13824059E+04 E0= -.13824059E+04  d E =-.138241E+04  mag=     1.0000
  15 F= -.13824195E+04 E0= -.13824195E+04  d E =-.138242E+04  mag=     1.0000
  16 F= -.13824313E+04 E0= -.13824313E+04  d E =-.138243E+04  mag=     1.0000
  17 F= -.13824451E+04 E0= -.13824451E+04  d E =-.138245E+04  mag=     1.0000
  18 F= -.13824478E+04 E0= -.13824478E+04  d E =-.138245E+04  mag=     1.0000
  19 F= -.13824555E+04 E0= -.13824555E+04  d E =-.138246E+04  mag=     1.0000
  20 F= -.13824577E+04 E0= -.13824577E+04  d E =-.138246E+04  mag=     1.0000
  21 F= -.13824587E+04 E0= -.13824587E+04  d E =-.138246E+04  mag=     1.0000
  22 F= -.13824607E+04 E0= -.13824607E+04  d E =-.138246E+04  mag=     1.0000
  23 F= -.13824546E+04 E0= -.13824546E+04  d E =-.138245E+04  mag=     1.0000
  24 F= -.13824637E+04 E0= -.13824637E+04  d E =-.138246E+04  mag=     1.0000
  25 F= -.13824707E+04 E0= -.13824707E+04  d E =-.138247E+04  mag=     1.0000
  26 F= -.13824674E+04 E0= -.13824674E+04  d E =-.138247E+04  mag=     1.0000
  27 F= -.13824654E+04 E0= -.13824654E+04  d E =-.138247E+04  mag=     1.0000
  28 F= -.13824672E+04 E0= -.13824672E+04  d E =-.138247E+04  mag=     1.0000
  29 F= -.13824672E+04 E0= -.13824672E+04  d E =-.138247E+04  mag=     1.0000
  30 F= -.13824755E+04 E0= -.13824755E+04  d E =-.138248E+04  mag=     1.0000
  31 F= -.13824731E+04 E0= -.13824731E+04  d E =-.138247E+04  mag=     1.0000
  32 F= -.13824703E+04 E0= -.13824703E+04  d E =-.138247E+04  mag=     1.0000
   1 F= -.13824711E+04 E0= -.13824711E+04  d E =-.131842E-11  mag=     1.0000

       N       E                     dE             d eps       ncg     rms          rms(c)
DAV:   1    -0.138247105086E+04   -0.13825E+04   -0.39879E-05   768   0.156E-02    0.525E-03
DAV:   2    -0.138247105151E+04   -0.65049E-06   -0.10003E-05   768   0.160E-02    0.556E-03
DAV:   3    -0.138247105181E+04   -0.30531E-06   -0.66986E-06   768   0.111E-02
   1 F= -.13824711E+04 E0= -.13824711E+04  d E =-.131842E-11  mag=     1.0000

  free  energy   TOTEN  =     -1382.47105181 eV
  energy  without entropy=    -1382.47105181  energy(sigma->0) =    -1382.47105181
```

It has 1 electron more than the nominal charges would give. It started from the perfect crystal's positions, with the bonds round one or two ions bent to hold the extra charge, slightly shaken. In 34 steps F fell by 2.73 eV, E0 ended at −1382.4711 eV, and the largest force ended at 0.153 eV/Å. The cell's moment is 1.00 μB, against 0.00 without the defect. The relaxation and the second sampling of k took 326 min of wall time on 16 CPU cores.

Its atoms are O 1 to 80, Al 81 to 95, As 96 to 112 and Xe 113 to 128. These are the relaxed atoms nearest to the defect, and any others that moved far, with the moments that VASP found in their spheres.

| Atom | From the defect (Å) | Offset x, y, z (Å) | Moved (Å) | Moment (μB) |
|---|---|---|---|---|
| As96 (the defect's) | 0.00 | 0.00 0.00 0.00 | 0.34 | 0.21 |
| O35 | 1.77 | −1.32 −0.88 0.78 | 0.18 | 0.04 |
| O74 | 1.77 | 1.34 −0.87 0.77 | 0.23 | 0.04 |
| O21 | 1.85 | 0.00 −0.86 −1.64 | 0.64 | 0.20 |
| O56 | 1.91 | 0.01 1.52 1.16 | 0.34 | 0.24 |
| O53 | 3.06 | 0.02 2.79 −1.25 | 0.24 | 0.00 |
| O52 | 3.08 | −2.63 1.32 −0.90 | 0.12 | −0.80 |
| As108 | 3.11 | 0.02 3.08 0.41 | 0.19 | 0.00 |
| O12 | 3.16 | 2.71 1.35 −0.90 | 0.09 | −0.80 |
| As104 | 3.23 | −2.70 −1.77 0.17 | 0.12 | 0.00 |
| As112 | 3.24 | 2.71 −1.76 0.17 | 0.14 | 0.00 |
| As101 | 3.35 | 0.01 −0.42 −3.32 | 0.24 | 0.00 |
| O33 | 3.54 | −2.68 −1.75 −1.50 | 0.13 | 0.00 |
| O73 | 3.54 | 2.69 −1.74 −1.50 | 0.16 | 0.00 |
| Xe122 | 12.50 | −2.74 1.35 −12.12 | 0.05 | 0.00 |

VASP's levels round the last filled one were these, in eV.

```
 spin component 1
 k-point     1 :       0.1880    0.1870    0.5000
  band No.  band energies     occupation
    364      -2.3931      1.00000
    365      -2.3716      1.00000
    366      -2.3583      1.00000
    367      -2.3448      1.00000
    368      -2.3376      1.00000
    369      -2.3119      1.00000
    370      -1.5768      0.00000
    371      -1.5044      0.00000
    372      -1.4848      0.00000
    373      -1.4679      0.00000
    374      -0.0263      0.00000
    375      -0.0191      0.00000
 spin component 2
 k-point     1 :       0.1880    0.1870    0.5000
  band No.  band energies     occupation
    363      -2.3930      1.00000
    364      -2.3716      1.00000
    365      -2.3581      1.00000
    366      -2.3450      1.00000
    367      -2.3376      1.00000
    368      -2.3118      1.00000
    369      -1.7356      0.00000
    370      -1.4538      0.00000
    371      -1.4482      0.00000
    372      -1.3166      0.00000
    373      -1.3095      0.00000
    374      -0.0295      0.00000
```

The mean potential at the atoms differs from the perfect cell's so that +0.143 eV is added to each, and the perfect cell's highest filled level, −2.853 eV, is taken away. The shares are from VASP's projections on the atoms.

| Spin | Band | Level (eV) | Filling | Atoms spanned | Largest shares |
|---|---|---|---|---|---|
| up | 364 | 0.60 | 1.00 | 5.6 | Xe117 31%, Xe125 21%, Xe116 12% |
| up | 365 | 0.62 | 1.00 | 7.8 | Xe125 20%, Xe122 16%, Xe117 13% |
| up | 366 | 0.64 | 1.00 | 7.4 | Xe117 22%, Xe125 17%, Xe114 15% |
| up | 367 | 0.65 | 1.00 | 6.4 | Xe117 28%, Xe114 20%, Xe125 12% |
| up | 368 | 0.66 | 1.00 | 5.2 | Xe125 37%, Xe114 14%, Xe113 10% |
| up | 369 | 0.68 | 1.00 | 2.9 | Xe122 51%, Xe116 26%, Xe114 7% |
| up | 370 | 1.42 | 0.00 | 3.8 | O70 34%, O52 32%, O30 15% |
| up | 371 | 1.49 | 0.00 | 3 | O70 40%, O52 39%, O30 9% |
| up | 372 | 1.51 | 0.00 | 4.1 | O30 30%, O12 30%, O70 18% |
| up | 373 | 1.53 | 0.00 | 2.7 | O30 43%, O12 42%, O70 6% |
| down | 363 | 0.60 | 1.00 | 6.2 | Xe117 28%, Xe122 17%, Xe125 17% |
| down | 364 | 0.62 | 1.00 | 7.7 | Xe125 20%, Xe122 16%, Xe117 13% |
| down | 365 | 0.64 | 1.00 | 7.4 | Xe117 21%, Xe125 17%, Xe114 16% |
| down | 366 | 0.65 | 1.00 | 6.3 | Xe117 28%, Xe114 19%, Xe125 12% |
| down | 367 | 0.66 | 1.00 | 5.2 | Xe125 37%, Xe114 15%, Xe113 10% |
| down | 368 | 0.68 | 1.00 | 2.9 | Xe122 52%, Xe116 26%, Xe114 7% |
| down | 369 | 1.26 | 0.00 | 5.7 | As96 27%, O56 24%, O21 18% |
| down | 370 | 1.54 | 0.00 | 2.1 | O50 49%, O72 48% |
| down | 371 | 1.55 | 0.00 | 2.1 | O50 49%, O72 48% |
| down | 372 | 1.68 | 0.00 | 2.3 | O10 48%, O32 46% |
| down | 373 | 1.69 | 0.00 | 2.2 | O10 48%, O32 47% |

The extra carrier sits on Xe122, 12.5 Å away, so this state is a polaron at a distance from the defect, and a nearer ion might bind it more strongly.

VASP's potentials at the atoms were these, in eV.

```
       1 -81.0914       2 -83.2136       3 -79.7613       4 -79.6118       5 -79.6074
       6 -79.6003       7 -80.9309       8 -80.9920       9 -80.9923      10 -84.4991
      11 -79.8135      12 -84.6667      13 -80.9953      14 -80.9773      15 -81.3100
      16 -80.9576      17 -79.7824      18 -79.7836      19 -79.7673      20 -83.2125
      21 -82.1634      22 -83.2138      23 -79.7591      24 -79.6085      25 -79.6260
      26 -79.6124      27 -80.9458      28 -81.3064      29 -80.8832      30 -84.6539
      31 -79.8324      32 -84.5007      33 -81.4849      34 -81.4019      35 -82.4539
      36 -81.3996      37 -79.7812      38 -79.7713      39 -79.7773      40 -83.2125
      41 -81.0914      42 -83.2166      43 -79.7608      44 -79.6139      45 -79.6148
      46 -79.6035      47 -80.9978      48 -80.9356      49 -80.9943      50 -84.6439
      51 -79.8304      52 -84.6945      53 -81.4860      54 -81.3107      55 -80.9831
      56 -82.0202      57 -79.7872      58 -79.7818      59 -79.7762      60 -83.2091
      61 -81.0781      62 -83.2105      63 -79.7620      64 -79.6181      65 -79.6165
      66 -79.6114      67 -81.2920      68 -80.9577      69 -81.3949      70 -84.6699
      71 -79.8246      72 -84.6377      73 -81.5025      74 -82.4453      75 -81.3976
      76 -81.3982      77 -79.7718      78 -79.7913      79 -79.7672      80 -83.2152
      81 -83.9458      82 -82.6822      83 -82.8324      84 -84.2519      85 -84.2137
      86 -82.7095      87 -82.8107      88 -84.2853      89 -82.6852      90 -82.8241
      91 -84.2620      92 -84.2044      93 -82.6764      94 -82.8166      95 -84.3225
      96 -63.6794      97 -62.9381      98 -61.5824      99 -61.7315     100 -62.9187
     101 -63.3815     102 -61.5879     103 -61.7304     104 -63.6077     105 -62.9405
     106 -61.5831     107 -61.7376     108 -63.4373     109 -62.9014     110 -61.5873
     111 -61.7366     112 -63.6079     113   3.9869     114   4.2360     115   3.4629
     116   4.0003     117   4.2326     118   3.4657     119   3.4278     120   3.4089
     121   3.9872     122   4.2440     123   3.4691     124   3.9819     125   4.2349
     126   3.4462     127   3.4260     128   3.3546
```

The point-charge model gives +0.282 eV for the images. Beyond 5.54 Å the 90 far atoms' potentials differ from the model's by −0.071 V, with a scatter of 0.294 V. So E_corr = 0.282 − (+1)(−0.071) = +0.353 eV.

E_defect − E_perfect = −1382.4711 − (−1383.3709) = 0.900 eV.

With the second sampling of k the same atoms gave this.

```
   1 F= -.13824873E+04 E0= -.13824873E+04  d E =-.628269E-24  mag=     1.0000
```

There the difference is −1382.4873 − (−1383.3874) = 0.900 eV. The error bar is √(0.000² + 0.294² + 0.010²), which is rounded to 0.30 eV.

Against the pure elements, with E_F = 0, E_f = 0.900 + (0.353) + (−6.668) − (−14.596) + (+1)(−2.857) = 6.32 ± 0.30 eV. It becomes 6.32 + (−8.91) − (−4.53) = 1.95 eV when As-rich and 6.32 + (−8.59) − (−4.85) = 2.59 eV when As-poor.

##### Charge 0, started with one As reduced by two

VASP printed this energy after each step of the relaxation, in eV, and then these last iterations.

```
   1 F= -.13795053E+04 E0= -.13795053E+04  d E =-.135685E-12  mag=    -0.0000
   1 F= -.13840311E+04 E0= -.13840311E+04  d E =-.138403E+04  mag=    -0.0000
   2 F= -.13842066E+04 E0= -.13842066E+04  d E =-.138421E+04  mag=    -0.0000
   3 F= -.13841861E+04 E0= -.13841861E+04  d E =-.138419E+04  mag=    -0.0000
   4 F= -.13844043E+04 E0= -.13844043E+04  d E =-.138440E+04  mag=     0.0000
   5 F= -.13843269E+04 E0= -.13843269E+04  d E =-.138433E+04  mag=     0.0000
   6 F= -.13844619E+04 E0= -.13844619E+04  d E =-.138446E+04  mag=    -0.0000
   7 F= -.13844375E+04 E0= -.13844375E+04  d E =-.138444E+04  mag=     0.0000
   8 F= -.13844928E+04 E0= -.13844928E+04  d E =-.138449E+04  mag=     0.0000
   9 F= -.13844603E+04 E0= -.13844603E+04  d E =-.138446E+04  mag=    -0.0000
  10 F= -.13845049E+04 E0= -.13845049E+04  d E =-.138450E+04  mag=    -0.0000
  11 F= -.13844792E+04 E0= -.13844792E+04  d E =-.138448E+04  mag=    -0.0000
  12 F= -.13845086E+04 E0= -.13845086E+04  d E =-.138451E+04  mag=    -0.0000
  13 F= -.13845046E+04 E0= -.13845046E+04  d E =-.138450E+04  mag=    -0.0000
  14 F= -.13844980E+04 E0= -.13844980E+04  d E =-.138450E+04  mag=     0.0000
  15 F= -.13845018E+04 E0= -.13845018E+04  d E =-.138450E+04  mag=    -0.0000
  16 F= -.13844888E+04 E0= -.13844888E+04  d E =-.138449E+04  mag=    -0.0000
  17 F= -.13844996E+04 E0= -.13844996E+04  d E =-.138450E+04  mag=     0.0000
   1 F= -.13844996E+04 E0= -.13844996E+04  d E =-.131211E-18  mag=    -0.0000

       N       E                     dE             d eps       ncg     rms          rms(c)
DAV:   1    -0.138449971338E+04   -0.13845E+04   -0.12126E-03  1520   0.899E-02    0.514E-02
DAV:   2    -0.138449966254E+04    0.50831E-04   -0.20071E-04   888   0.591E-02    0.402E-02
DAV:   3    -0.138449962189E+04    0.40659E-04   -0.45648E-04  1120   0.607E-02    0.167E-02
DAV:   4    -0.138449962064E+04    0.12475E-05   -0.68084E-05   832   0.407E-02
   1 F= -.13844996E+04 E0= -.13844996E+04  d E =-.131211E-18  mag=    -0.0000

  free  energy   TOTEN  =     -1384.49962064 eV
  energy  without entropy=    -1384.49962064  energy(sigma->0) =    -1384.49962064
```

It has 2 electrons more than the nominal charges would give. It started from the atoms of charge +1, with that cation's neighbours pushed out. In 19 steps F fell by 4.99 eV, E0 ended at −1384.4996 eV, and the largest force ended at 0.220 eV/Å. The cell's moment is 0.00 μB, against 0.00 without the defect. The relaxation and the second sampling of k took 136 min of wall time on 16 CPU cores.

Its atoms are O 1 to 80, Al 81 to 95, As 96 to 112 and Xe 113 to 128. These are the relaxed atoms nearest to the defect, and any others that moved far, with the moments that VASP found in their spheres.

| Atom | From the defect (Å) | Offset x, y, z (Å) | Moved (Å) | Moment (μB) |
|---|---|---|---|---|
| As96 (the defect's) | 0.00 | 0.00 0.00 0.00 | 0.54 | −0.01 |
| O35 | 1.83 | −1.33 −0.91 0.86 | 0.29 | −0.01 |
| O74 | 1.84 | 1.33 −0.92 0.87 | 0.31 | −0.01 |
| O21 | 1.97 | −0.02 −1.26 −1.51 | 0.93 | 0.00 |
| O56 | 2.11 | 0.00 1.53 1.45 | 0.51 | 0.00 |
| O53 | 3.04 | 0.00 2.88 −0.98 | 0.27 | 0.00 |
| O52 | 3.11 | −2.75 1.26 −0.73 | 0.03 | −0.81 |
| O12 | 3.12 | 2.76 1.27 −0.73 | 0.03 | −0.81 |
| As108 | 3.13 | 0.01 3.04 0.71 | 0.34 | 0.00 |
| As101 | 3.17 | −0.01 −0.65 −3.10 | 0.31 | 0.00 |
| As104 | 3.26 | −2.68 −1.84 0.31 | 0.19 | 0.00 |
| As112 | 3.26 | 2.68 −1.84 0.31 | 0.19 | 0.00 |
| O69 | 3.31 | 0.01 1.02 −3.14 | 0.47 | −0.01 |
| O73 | 3.60 | 2.76 −1.86 −1.36 | 0.15 | 0.00 |
| O32 | 3.93 | 0.01 −3.86 −0.73 | 0.31 | 0.82 |
| O76 | 4.30 | 2.49 −3.38 0.94 | 0.34 | 0.01 |
| O54 | 4.32 | −1.35 3.94 1.15 | 0.35 | 0.00 |
| O15 | 4.32 | 1.36 3.94 1.15 | 0.33 | 0.00 |
| O10 | 4.34 | 0.00 −3.88 −1.95 | 0.32 | 0.81 |

VASP's levels round the last filled one were these, in eV.

```
 spin component 1
 k-point     1 :       0.1880    0.1870    0.5000
  band No.  band energies     occupation
    364      -2.8773      1.00000
    365      -2.8606      1.00000
    366      -2.8570      1.00000
    367      -2.8357      1.00000
    368      -2.8203      1.00000
    369      -2.0523      1.00000
    370      -0.7054      0.00000
    371      -0.6674      0.00000
    372      -0.6527      0.00000
    373      -0.6380      0.00000
    374      -0.5822      0.00000
    375      -0.5769      0.00000
 spin component 2
 k-point     1 :       0.1880    0.1870    0.5000
  band No.  band energies     occupation
    364      -2.8773      1.00000
    365      -2.8612      1.00000
    366      -2.8571      1.00000
    367      -2.8357      1.00000
    368      -2.8204      1.00000
    369      -2.0442      1.00000
    370      -0.5939      0.00000
    371      -0.5866      0.00000
    372      -0.5792      0.00000
    373      -0.5727      0.00000
    374      -0.5717      0.00000
    375      -0.5663      0.00000
```

The mean potential at the atoms differs from the perfect cell's so that −0.002 eV is added to each, and the perfect cell's highest filled level, −2.853 eV, is taken away. The shares are from VASP's projections on the atoms.

| Spin | Band | Level (eV) | Filling | Atoms spanned | Largest shares |
|---|---|---|---|---|---|
| up | 369 | 0.80 | 1.00 | 4.9 | O56 32%, As96 23%, O21 21% |
| up | 370 | 2.15 | 0.00 | 4.2 | O70 30%, O52 28%, O30 20% |
| down | 369 | 0.81 | 1.00 | 4.8 | O56 31%, As96 24%, O21 22% |
| down | 370 | 2.26 | 0.00 | 3.8 | O80 32%, O42 32%, O2 17% |

E_defect − E_perfect = −1384.4996 − (−1383.3709) = −1.129 eV.

With the second sampling of k the same atoms gave this.

```
   1 F= -.13845165E+04 E0= -.13845165E+04  d E =-.126697E-39  mag=     0.0001
```

There the difference is −1384.5166 − (−1383.3874) = −1.129 eV. The error bar is √(0.000² + 0.015²), which is rounded to 0.02 eV.

Against the pure elements, with E_F = 0, E_f = −1.129 + (−6.668) − (−14.596) = 6.80 ± 0.02 eV. It becomes 6.80 + (−8.91) − (−4.53) = 2.42 eV when As-rich and 6.80 + (−8.59) − (−4.85) = 3.06 eV when As-poor.

##### Its transition levels

Its lowest states cross where E_F = (6.80 − (6.32))/1 = 0.48 eV, from +1 to 0. This leaves out charges +2 and −1, for which no run reached a usable energy, and which could add a level or replace one.

#### The As-on-Xe antisite, on site Xe8

##### Charge +3

VASP printed this energy after each step of the relaxation, in eV, and then these last iterations.

```
   1 F= -.13634820E+04 E0= -.13634682E+04  d E =-.276311E-01  mag=     0.0000
   1 F= -.13634824E+04 E0= -.13634684E+04  d E =-.279532E-01  mag=     0.0000
   1 F= -.13631614E+04 E0= -.13631482E+04  d E =-.264093E-01  mag=    -2.0000
   1 F= -.13624147E+04 E0= -.13623988E+04  d E =-.136241E+04  mag=    -1.6304
   2 F= -.13566886E+04 E0= -.13566794E+04  d E =-.135669E+04  mag=    -2.0000
   3 F= -.13620833E+04 E0= -.13620724E+04  d E =-.136208E+04  mag=    -1.9997
   4 F= -.13624753E+04 E0= -.13624631E+04  d E =-.136248E+04  mag=    -2.0000
   5 F= -.13625149E+04 E0= -.13625049E+04  d E =-.136251E+04  mag=    -2.0000
   6 F= -.13619422E+04 E0= -.13619331E+04  d E =-.136194E+04  mag=    -2.0000
   7 F= -.13628925E+04 E0= -.13628821E+04  d E =-.136289E+04  mag=    -2.0000
   8 F= -.13629657E+04 E0= -.13629557E+04  d E =-.136297E+04  mag=    -1.9998
   9 F= -.13629750E+04 E0= -.13629648E+04  d E =-.136297E+04  mag=    -1.9997
  10 F= -.13600520E+04 E0= -.13600429E+04  d E =-.136005E+04  mag=    -1.9543
  11 F= -.13631132E+04 E0= -.13631024E+04  d E =-.136311E+04  mag=    -2.0000
  12 F= -.13633597E+04 E0= -.13633484E+04  d E =-.136336E+04  mag=    -2.0000
  13 F= -.13637456E+04 E0= -.13637342E+04  d E =-.136375E+04  mag=    -1.9983
  14 F= -.13639697E+04 E0= -.13639599E+04  d E =-.136397E+04  mag=    -2.0000
  15 F= -.13647383E+04 E0= -.13647283E+04  d E =-.136474E+04  mag=    -2.0000
  16 F= -.13651049E+04 E0= -.13650976E+04  d E =-.136510E+04  mag=    -2.0000
  17 F= -.13651650E+04 E0= -.13651580E+04  d E =-.136517E+04  mag=    -1.9996
  18 F= -.13648751E+04 E0= -.13648684E+04  d E =-.136488E+04  mag=    -1.9966
  19 F= -.13657430E+04 E0= -.13657366E+04  d E =-.136574E+04  mag=    -2.0000
  20 F= -.13653685E+04 E0= -.13653630E+04  d E =-.136537E+04  mag=    -2.0000
  21 F= -.13660645E+04 E0= -.13660582E+04  d E =-.136606E+04  mag=    -1.9997
  22 F= -.13655508E+04 E0= -.13655458E+04  d E =-.136555E+04  mag=    -2.0000
  23 F= -.13660087E+04 E0= -.13660026E+04  d E =-.136601E+04  mag=    -1.9999
  24 F= -.13661305E+04 E0= -.13661244E+04  d E =-.136613E+04  mag=    -1.9999
  25 F= -.13660951E+04 E0= -.13660887E+04  d E =-.136610E+04  mag=    -1.9999
  26 F= -.13661748E+04 E0= -.13661686E+04  d E =-.136617E+04  mag=    -2.0000
  27 F= -.13661850E+04 E0= -.13661786E+04  d E =-.136619E+04  mag=    -1.9996
  28 F= -.13661507E+04 E0= -.13661445E+04  d E =-.136615E+04  mag=    -1.9995
  29 F= -.13662177E+04 E0= -.13662115E+04  d E =-.136622E+04  mag=    -1.9998
  30 F= -.13662259E+04 E0= -.13662200E+04  d E =-.136623E+04  mag=    -1.9997
  31 F= -.13661887E+04 E0= -.13661831E+04  d E =-.136619E+04  mag=    -1.9997
  32 F= -.13662427E+04 E0= -.13662370E+04  d E =-.136624E+04  mag=    -2.0000
  33 F= -.13662400E+04 E0= -.13662344E+04  d E =-.136624E+04  mag=    -1.9999
  34 F= -.13662407E+04 E0= -.13662353E+04  d E =-.136624E+04  mag=    -2.0000
  35 F= -.13655951E+04 E0= -.13655903E+04  d E =-.136560E+04  mag=    -2.0000
  36 F= -.13662414E+04 E0= -.13662364E+04  d E =-.136624E+04  mag=    -2.0000
  37 F= -.13662515E+04 E0= -.13662467E+04  d E =-.136625E+04  mag=    -2.0000
  38 F= -.13662736E+04 E0= -.13662689E+04  d E =-.136627E+04  mag=    -2.0000
  39 F= -.13662826E+04 E0= -.13662779E+04  d E =-.136628E+04  mag=    -2.0000
  40 F= -.13653895E+04 E0= -.13653844E+04  d E =-.136539E+04  mag=    -2.0000
  41 F= -.13662677E+04 E0= -.13662627E+04  d E =-.136627E+04  mag=    -2.0000
  42 F= -.13662415E+04 E0= -.13662370E+04  d E =-.136624E+04  mag=    -2.0000
  43 F= -.13657395E+04 E0= -.13657349E+04  d E =-.136574E+04  mag=    -2.0000
  44 F= -.13662131E+04 E0= -.13662086E+04  d E =-.136621E+04  mag=    -2.0000
  45 F= -.13659582E+04 E0= -.13659540E+04  d E =-.136596E+04  mag=    -2.0000
  46 F= -.13661890E+04 E0= -.13661850E+04  d E =-.136619E+04  mag=    -2.0000
   1 F= -.13662189E+04 E0= -.13662157E+04  d E =-.634304E-02  mag=    -2.0000
   1 F= -.13662901E+04 E0= -.13662854E+04  d E =-.921705E-02  mag=    -2.0000

       N       E                     dE             d eps       ncg     rms          rms(c)
DAV:   1    -0.136629431225E+04   -0.13663E+04   -0.33984E-02  1740   0.267E-01    0.812E-01
DAV:   2    -0.136628971432E+04    0.45979E-02   -0.47970E-03  1155   0.144E-01    0.664E-01
DAV:   3    -0.136629005828E+04   -0.34396E-03   -0.12114E-03   870   0.787E-02
   1 F= -.13662901E+04 E0= -.13662854E+04  d E =-.921705E-02  mag=    -2.0000

  free  energy   TOTEN  =     -1366.29005828 eV
  energy  without entropy=    -1366.28084122  energy(sigma->0) =    -1366.28544975
```

It started from the perfect crystal's positions, slightly shaken. In 51 steps F fell by 2.81 eV, E0 ended at −1366.2855 eV, and the largest force ended at 0.277 eV/Å. The optimiser still expected 0.23 eV from the forces, but its steps no longer bore that out: the lowest energy so far fell by only 0.007 eV over the last eight. That is taken as what is left in the error bar, and the energy is an upper bound. The cell's moment is −2.00 μB, against 0.00 without the defect. The last 49 of those steps, a run of their own, and the second sampling of k took 312 min of wall time on 60 CPU cores.

Its atoms are O 1 to 80, Al 81 to 96, As 97 to 113 and Xe 114 to 128. These are the relaxed atoms nearest to the defect, and any others that moved far, with the moments that VASP found in their spheres.

| Atom | From the defect (Å) | Offset x, y, z (Å) | Moved (Å) | Moment (μB) |
|---|---|---|---|---|
| As105 (the defect's) | 0.00 | 0.00 0.00 0.00 | 1.81 | −0.47 |
| O58 | 1.92 | 1.22 −1.01 1.09 | 0.22 | −0.03 |
| O17 | 1.93 | −1.23 −0.99 1.10 | 0.39 | −0.03 |
| Al83 | 2.86 | 0.00 −2.14 1.90 | 0.24 | 0.00 |
| O59 | 3.07 | 2.60 1.21 1.10 | 0.17 | −0.01 |
| O19 | 3.08 | −2.61 1.22 1.08 | 0.22 | −0.01 |
| O20 | 3.16 | −0.01 1.29 2.89 | 0.18 | −0.80 |
| As108 | 3.30 | 2.78 −0.31 1.76 | 0.20 | −0.01 |
| As99 | 3.31 | −2.79 −0.29 1.76 | 0.20 | −0.01 |
| O39 | 3.83 | 0.01 −3.66 1.15 | 0.09 | 0.01 |
| O77 | 3.99 | 1.29 3.61 1.09 | 0.09 | 0.00 |
| O3 | 4.08 | 0.00 −1.97 3.57 | 0.20 | 0.00 |
| O38 | 4.09 | −1.39 3.70 1.07 | 0.12 | 0.00 |
| O51 | 4.30 | 2.58 −0.44 3.40 | 0.13 | 0.00 |
| Xe114 | 12.17 | −2.82 3.04 11.45 | 0.44 | −0.10 |
| Xe124 | 12.75 | 5.51 −1.86 11.35 | 0.33 | −0.04 |

VASP's levels round the last filled one were these, in eV.

```
 spin component 1
 k-point     1 :       0.1880    0.1870    0.5000
  band No.  band energies     occupation
    359      -2.5087      1.00000
    360      -2.5021      1.00000
    361      -2.4475      1.00000
    362      -2.4255      0.99953
    363      -2.4049      0.96799
    364      -2.3908      0.80453
    365      -2.3681      0.22796
    366      -1.5897      0.00000
    367      -1.5349      0.00000
    368      -1.5257      0.00000
    369      -1.5016      0.00000
    370      -1.1830      0.00000
 spin component 2
 k-point     1 :       0.1880    0.1870    0.5000
  band No.  band energies     occupation
    361      -2.5836      1.00000
    362      -2.5655      1.00000
    363      -2.5599      1.00000
    364      -2.5426      1.00000
    365      -2.5026      1.00000
    366      -2.4417      1.00000
    367      -1.4954      0.00000
    368      -1.4818      0.00000
    369      -1.4359      0.00000
    370      -1.4217      0.00000
    371      -0.5658      0.00000
    372      -0.1340      0.00000
```

The mean potential at the atoms differs from the perfect cell's so that +0.036 eV is added to each, and the perfect cell's highest filled level, −2.853 eV, is taken away. The shares are from VASP's projections on the atoms.

| Spin | Band | Level (eV) | Filling | Atoms spanned | Largest shares |
|---|---|---|---|---|---|
| up | 359 | 0.38 | 1.00 | 5.6 | Xe116 36%, Xe114 18%, Xe126 7% |
| up | 360 | 0.39 | 1.00 | 14.5 | O56 9%, O35 9%, O36 9% |
| up | 361 | 0.44 | 1.00 | 13.9 | Xe123 13%, Xe119 12%, Xe121 9% |
| up | 362 | 0.46 | 1.00 | 17.4 | O9 8%, O69 8%, Xe123 8% |
| up | 363 | 0.48 | 0.97 | 6.3 | Xe116 26%, Xe117 18%, Xe123 18% |
| up | 364 | 0.50 | 0.80 | 6.6 | Xe119 26%, Xe121 19%, Xe126 16% |
| up | 365 | 0.52 | 0.23 | 7.7 | Xe126 24%, Xe114 16%, Xe116 13% |
| up | 366 | 1.30 | 0.00 | 2.4 | O62 48%, O60 43% |
| up | 367 | 1.35 | 0.00 | 2.7 | O22 44%, O20 41%, O62 5% |
| up | 368 | 1.36 | 0.00 | 2.4 | O62 47%, O60 44%, O22 3% |
| up | 369 | 1.39 | 0.00 | 2.2 | O22 49%, O20 46% |
| up | 370 | 1.71 | 0.00 | 2 | As105 70%, O17 4%, O20 4% |
| down | 361 | 0.31 | 1.00 | 7.8 | Xe124 22%, Xe123 20%, Xe119 12% |
| down | 362 | 0.32 | 1.00 | 6.7 | Xe116 29%, Xe117 19%, Xe123 11% |
| down | 363 | 0.33 | 1.00 | 7.8 | Xe121 19%, Xe116 18%, Xe123 16% |
| down | 364 | 0.35 | 1.00 | 4.4 | Xe116 41%, Xe114 18%, Xe117 12% |
| down | 365 | 0.39 | 1.00 | 12.5 | O36 10%, O35 9%, O56 9% |
| down | 366 | 0.45 | 1.00 | 12.5 | O9 11%, O69 9%, O29 9% |
| down | 367 | 1.39 | 0.00 | 3.1 | O42 41%, O80 38%, O2 9% |
| down | 368 | 1.41 | 0.00 | 3.1 | O2 41%, O40 37%, O42 9% |
| down | 369 | 1.45 | 0.00 | 4.2 | O2 26%, O40 25%, O42 24% |
| down | 370 | 1.47 | 0.00 | 4.2 | O42 26%, O80 24%, O2 24% |

The defect, or an ion beside it, has taken one or more electrons from the host, each of which leaves a hole. The orbital that holds the hole, or part of it, spans 6.6 atoms and lies near the valence band's edge, so the hole has gone to the band. From this start the defect doesn't localise that carrier, so this isn't counted as a charge state of its own. The carrier is taken as free, which leaves out any weaker binding.

#### The Xe vacancy, on site Xe7

##### Charge +1

VASP printed this energy after each step of the relaxation, in eV, and then these last iterations.

```
   1 F= -.13531105E+04 E0= -.13530994E+04  d E =-.221219E-01  mag=     0.8370
   1 F= -.13524483E+04 E0= -.13524385E+04  d E =-.135245E+04  mag=     0.6865
   2 F= -.13560497E+04 E0= -.13560400E+04  d E =-.135605E+04  mag=     1.0000
   3 F= -.13544734E+04 E0= -.13544643E+04  d E =-.135447E+04  mag=     1.0000
   4 F= -.13564410E+04 E0= -.13564305E+04  d E =-.135644E+04  mag=     1.0000
   5 F= -.13555811E+04 E0= -.13555717E+04  d E =-.135558E+04  mag=     1.0000
   6 F= -.13560248E+04 E0= -.13560149E+04  d E =-.135602E+04  mag=     1.0000
   7 F= -.13563540E+04 E0= -.13563444E+04  d E =-.135635E+04  mag=     0.9997
   8 F= -.13564458E+04 E0= -.13564353E+04  d E =-.135645E+04  mag=     0.9999
   9 F= -.13564800E+04 E0= -.13564697E+04  d E =-.135648E+04  mag=     1.0000
  10 F= -.13561991E+04 E0= -.13561895E+04  d E =-.135620E+04  mag=     0.9998
  11 F= -.13551012E+04 E0= -.13550913E+04  d E =-.135510E+04  mag=     0.9987
  12 F= -.13556654E+04 E0= -.13556558E+04  d E =-.135567E+04  mag=     0.9998
  13 F= -.13542052E+04 E0= -.13541966E+04  d E =-.135421E+04  mag=     0.9966
  14 F= -.13558585E+04 E0= -.13558490E+04  d E =-.135586E+04  mag=     1.0000
  15 F= -.13558975E+04 E0= -.13558879E+04  d E =-.135590E+04  mag=     1.0000
  16 F= -.13557804E+04 E0= -.13557711E+04  d E =-.135578E+04  mag=     1.0000
   1 F= -.13559735E+04 E0= -.13559650E+04  d E =-.169325E-01  mag=     1.0000
   1 F= -.13565404E+04 E0= -.13565315E+04  d E =-.177713E-01  mag=     1.0000
   1 F= -.13565373E+04 E0= -.13565272E+04  d E =-.202391E-01  mag=    -1.0148
   1 F= -.13564851E+04 E0= -.13564749E+04  d E =-.202232E-01  mag=     1.0000
   1 F= -.13565552E+04 E0= -.13565448E+04  d E =-.209340E-01  mag=     1.0000
   1 F= -.13565497E+04 E0= -.13565392E+04  d E =-.209531E-01  mag=    -0.3753
   1 F= -.13565563E+04 E0= -.13565457E+04  d E =-.210685E-01  mag=     1.0000
   1 F= -.13565510E+04 E0= -.13565419E+04  d E =-.183806E-01  mag=    -0.3682
   1 F= -.13565559E+04 E0= -.13565455E+04  d E =-.208289E-01  mag=     1.0000

       N       E                     dE             d eps       ncg     rms          rms(c)
DAV:   1    -0.135655748239E+04   -0.13566E+04   -0.15352E-02  1545   0.227E-01    0.502E-01
DAV:   2    -0.135655601781E+04    0.14646E-02   -0.17292E-03  1020   0.163E-01    0.445E-01
DAV:   3    -0.135655588926E+04    0.12855E-03   -0.45828E-04   930   0.953E-02
   1 F= -.13565559E+04 E0= -.13565455E+04  d E =-.208289E-01  mag=     1.0000

  free  energy   TOTEN  =     -1356.55588926 eV
  energy  without entropy=    -1356.53506039  energy(sigma->0) =    -1356.54547482
```

It started from the perfect crystal's positions, with the bonds round one or two ions bent to hold the extra charge, slightly shaken. In 26 steps F fell by 3.45 eV, E0 ended at −1356.5455 eV, and the largest force ended at 0.283 eV/Å. The cell's moment is 1.00 μB, against 0.00 without the defect. The last 7 of those steps, a run of their own, and the second sampling of k took 366 min of wall time on 60 CPU cores.

Its atoms are O 1 to 80, Al 81 to 96, As 97 to 112 and Xe 113 to 127. These are the relaxed atoms nearest to the defect, and any others that moved far, with the moments that VASP found in their spheres.

| Atom | From the defect (Å) | Offset x, y, z (Å) | Moved (Å) | Moment (μB) |
|---|---|---|---|---|
| O17 | 3.64 | 1.32 2.36 2.45 | 0.04 | 0.00 |
| O78 | 3.66 | 1.36 −2.35 2.45 | 0.03 | 0.00 |
| O14 | 3.66 | 1.37 2.32 −2.48 | 0.04 | 0.00 |
| O79 | 3.67 | −2.73 −0.05 2.45 | 0.03 | 0.01 |
| O75 | 3.69 | 1.31 −2.40 −2.48 | 0.05 | 0.00 |
| O56 | 3.71 | −2.75 0.01 −2.49 | 0.04 | 0.00 |
| O39 | 3.73 | 2.81 −0.05 2.46 | 0.03 | 0.01 |
| O18 | 3.74 | −1.40 2.45 2.45 | 0.03 | 0.00 |
| O16 | 3.74 | 2.79 0.01 −2.49 | 0.04 | 0.00 |
| O15 | 3.75 | −1.46 2.39 −2.49 | 0.04 | 0.00 |
| O77 | 3.76 | −1.46 −2.45 2.45 | 0.04 | 0.00 |
| O74 | 3.78 | −1.41 −2.48 −2.49 | 0.04 | 0.00 |
| O40 | 4.19 | −0.02 −0.02 4.19 | 0.02 | 0.83 |
| O12 | 4.23 | −0.02 −0.02 −4.23 | 0.02 | −0.82 |

VASP's levels round the last filled one were these, in eV.

```
 spin component 1
 k-point     1 :       0.1880    0.1870    0.5000
  band No.  band energies     occupation
    359      -3.2252      1.00000
    360      -3.2227      1.00000
    361      -3.2184      1.00000
    362      -3.2130      1.00000
    363      -3.2106      1.00000
    364      -3.2083      1.00000
    365      -0.5016      0.00000
    366      -0.4931      0.00000
    367      -0.4871      0.00000
    368      -0.4817      0.00000
    369      -0.4794      0.00000
    370      -0.4748      0.00000
 spin component 2
 k-point     1 :       0.1880    0.1870    0.5000
  band No.  band energies     occupation
    358      -3.1678      0.96938
    359      -3.1649      0.95282
    360      -3.1619      0.92805
    361      -3.1613      0.92120
    362      -3.1537      0.81066
    363      -3.1519      0.77441
    364      -3.1480      0.68171
    365      -0.4951      0.00000
    366      -0.4889      0.00000
    367      -0.4835      0.00000
    368      -0.4806      0.00000
    369      -0.4758      0.00000
```

The mean potential at the atoms differs from the perfect cell's so that −0.055 eV is added to each, and the perfect cell's highest filled level, −2.853 eV, is taken away. The shares are from VASP's projections on the atoms.

| Spin | Band | Level (eV) | Filling | Atoms spanned | Largest shares |
|---|---|---|---|---|---|
| up | 364 | −0.41 | 1.00 | 4.2 | Xe126 40%, Xe127 26%, Xe119 5% |
| up | 365 | 2.30 | 0.00 | 4.1 | O20 28%, O22 28%, O60 21% |
| down | 363 | −0.35 | 0.77 | 11.4 | Xe126 15%, Xe123 12%, Xe124 11% |
| down | 364 | −0.35 | 0.68 | 8.9 | Xe122 19%, Xe123 16%, Xe121 15% |

The orbital that holds the hole, or part of it, spans 6.1 atoms and lies near the valence band's edge, so the hole has gone to the band. From this start the defect doesn't localise that carrier, so this isn't counted as a charge state of its own. The carrier is taken as free, which leaves out any weaker binding.

##### Charge 0

VASP printed this energy after each step of the relaxation, in eV, and then these last iterations.

```
   1 F= -.13572285E+04 E0= -.13572285E+04  d E =-.139963E-26  mag=     0.0002
   1 F= -.13560629E+04 E0= -.13560629E+04  d E =-.191198E-14  mag=    -0.0000
   1 F= -.13588425E+04 E0= -.13588425E+04  d E =-.118971E-28  mag=    -0.0000
   1 F= -.13572072E+04 E0= -.13572072E+04  d E =-.622824E-14  mag=     0.0001
   1 F= -.13594514E+04 E0= -.13594514E+04  d E =-.267948E-39  mag=    -0.0000
   1 F= -.13593121E+04 E0= -.13593121E+04  d E =-.792364E-43  mag=    -0.0000
   1 F= -.13595587E+04 E0= -.13595587E+04  d E =-.196884E-23  mag=    -0.0000
   1 F= -.13595073E+04 E0= -.13595073E+04  d E =-.423413E-29  mag=     0.0000
   1 F= -.13595988E+04 E0= -.13595988E+04  d E =-.107902E-11  mag=    -0.0000
   1 F= -.13595693E+04 E0= -.13595693E+04  d E =-.250044E-21  mag=     0.0000
   1 F= -.13596098E+04 E0= -.13596098E+04  d E =-.125013E-38  mag=    -0.0000
   1 F= -.13596069E+04 E0= -.13596069E+04  d E =-.105086E-11  mag=     0.0000
   1 F= -.13595901E+04 E0= -.13595901E+04  d E =-.153499E-28  mag=     0.0000
   1 F= -.13596043E+04 E0= -.13596043E+04  d E =-.285764E-12  mag=     0.0000
   1 F= -.13596044E+04 E0= -.13596044E+04  d E =-.200375E-38  mag=     0.0009
   1 F= -.13595901E+04 E0= -.13595901E+04  d E =-.135959E+04  mag=     0.0000
   2 F= -.13596090E+04 E0= -.13596090E+04  d E =-.135961E+04  mag=    -0.0000
   3 F= -.13596173E+04 E0= -.13596173E+04  d E =-.135962E+04  mag=    -0.0000
   4 F= -.13595895E+04 E0= -.13595895E+04  d E =-.135959E+04  mag=    -0.0000
   5 F= -.13596226E+04 E0= -.13596226E+04  d E =-.135962E+04  mag=    -0.0000
   6 F= -.13596122E+04 E0= -.13596122E+04  d E =-.135961E+04  mag=     0.0000
   7 F= -.13596200E+04 E0= -.13596200E+04  d E =-.135962E+04  mag=    -0.0000
   8 F= -.13596115E+04 E0= -.13596115E+04  d E =-.135961E+04  mag=    -0.0000
   9 F= -.13596172E+04 E0= -.13596172E+04  d E =-.135962E+04  mag=    -0.0000
  10 F= -.13596082E+04 E0= -.13596082E+04  d E =-.135961E+04  mag=     0.0000
  11 F= -.13596214E+04 E0= -.13596214E+04  d E =-.135962E+04  mag=    -0.0000
  12 F= -.13595900E+04 E0= -.13595900E+04  d E =-.135959E+04  mag=     0.0000
   1 F= -.13596214E+04 E0= -.13596214E+04  d E =-.154132E-11  mag=     0.0001

       N       E                     dE             d eps       ncg     rms          rms(c)
...
DAV:  13    -0.135962823864E+04    0.10676E-01   -0.16361E-02  2384   0.503E-01    0.140E-01
DAV:  14    -0.135962534460E+04    0.28940E-02   -0.17899E-02  2432   0.318E-01    0.141E-01
DAV:  15    -0.135962380104E+04    0.15436E-02   -0.37444E-03  1584   0.161E-01    0.106E-01
DAV:  16    -0.135962215149E+04    0.16496E-02   -0.18098E-03  1552   0.182E-01    0.611E-02
DAV:  17    -0.135962140911E+04    0.74238E-03   -0.26860E-03  1672   0.170E-01    0.455E-02
DAV:  18    -0.135962144981E+04   -0.40702E-04   -0.13841E-03  1272   0.112E-01
   1 F= -.13596214E+04 E0= -.13596214E+04  d E =-.154132E-11  mag=     0.0001

  free  energy   TOTEN  =     -1359.62144981 eV
  energy  without entropy=    -1359.62144981  energy(sigma->0) =    -1359.62144981
```

It has 2 holes more than the nominal charges would give. It started from PET-MAD's structure, with the bonds round one or two ions bent to hold the extra charge, slightly shaken. In 28 steps F fell by 2.39 eV, E0 ended at −1359.6215 eV, and the largest force ended at 0.124 eV/Å. The cell's moment is 0.00 μB, against 0.00 without the defect. The last 14 of those steps, a run of their own, and the second sampling of k took 59 min of wall time on 16 CPU cores.

Its atoms are O 1 to 80, Al 81 to 96, As 97 to 112 and Xe 113 to 127. These are the relaxed atoms nearest to the defect, and any others that moved far, with the moments that VASP found in their spheres.

| Atom | From the defect (Å) | Offset x, y, z (Å) | Moved (Å) | Moment (μB) |
|---|---|---|---|---|
| O17 | 3.65 | 1.32 2.36 2.46 | 0.03 | 0.00 |
| O78 | 3.66 | 1.37 −2.35 2.46 | 0.03 | 0.00 |
| O79 | 3.68 | −2.73 −0.05 2.46 | 0.03 | 0.01 |
| O14 | 3.68 | 1.38 2.34 −2.49 | 0.03 | 0.00 |
| O75 | 3.72 | 1.32 −2.42 −2.49 | 0.03 | 0.00 |
| O39 | 3.72 | 2.79 −0.04 2.45 | 0.03 | 0.01 |
| O16 | 3.73 | 2.77 0.01 −2.49 | 0.03 | −0.01 |
| O15 | 3.73 | −1.44 2.37 −2.50 | 0.03 | 0.00 |
| O56 | 3.73 | −2.77 0.01 −2.50 | 0.03 | −0.01 |
| O18 | 3.73 | −1.39 2.43 2.46 | 0.02 | 0.00 |
| O77 | 3.75 | −1.45 −2.44 2.46 | 0.02 | 0.00 |
| O74 | 3.77 | −1.39 −2.46 −2.49 | 0.03 | 0.00 |
| O40 | 4.19 | −0.02 −0.01 4.19 | 0.01 | 0.82 |
| O12 | 4.23 | −0.02 −0.03 −4.23 | 0.02 | −0.82 |

VASP's levels round the last filled one were these, in eV.

```
 spin component 1
 k-point     1 :       0.1880    0.1870    0.5000
  band No.  band energies     occupation
    359      -2.9327      1.00000
    360      -2.9085      1.00000
    361      -2.9068      1.00000
    362      -2.9029      1.00000
    363      -2.8937      1.00000
    364      -2.8917      1.00000
    365      -0.6676      0.00000
    366      -0.6614      0.00000
    367      -0.6521      0.00000
    368      -0.6456      0.00000
    369      -0.6442      0.00000
    370      -0.6371      0.00000
 spin component 2
 k-point     1 :       0.1880    0.1870    0.5000
  band No.  band energies     occupation
    359      -2.9327      1.00000
    360      -2.9085      1.00000
    361      -2.9067      1.00000
    362      -2.9029      1.00000
    363      -2.8937      1.00000
    364      -2.8917      1.00000
    365      -0.6565      0.00000
    366      -0.6483      0.00000
    367      -0.6475      0.00000
    368      -0.6422      0.00000
    369      -0.6409      0.00000
    370      -0.6351      0.00000
```

The mean potential at the atoms differs from the perfect cell's so that +0.031 eV is added to each, and the perfect cell's highest filled level, −2.853 eV, is taken away. The shares are from VASP's projections on the atoms.

| Spin | Band | Level (eV) | Filling | Atoms spanned | Largest shares |
|---|---|---|---|---|---|
| up | 364 | −0.01 | 1.00 | 7.4 | Xe116 20%, Xe113 20%, Xe115 19% |
| up | 365 | 2.22 | 0.00 | 3.7 | O20 33%, O22 33%, O60 16% |
| down | 364 | −0.01 | 1.00 | 7.3 | Xe113 20%, Xe116 19%, Xe115 19% |
| down | 365 | 2.23 | 0.00 | 3.8 | O80 32%, O42 32%, O2 17% |

E_defect − E_perfect = −1359.6215 − (−1383.3709) = 23.749 eV.

With the second sampling of k the same atoms gave this.

```
   1 F= -.13596377E+04 E0= -.13596377E+04  d E =-.599964E-20  mag=     0.0001
```

There the difference is −1359.6377 − (−1383.3874) = 23.750 eV. The error bar is √(0.000² + 0.007²), which is rounded to 0.01 eV.

Against the pure elements, with E_F = 0, E_f = 23.749 + (−23.524) = 0.23 ± 0.01 eV. It becomes 0.23 + (0.02) = 0.25 eV when As-rich and 0.23 + (0.02) = 0.25 eV when As-poor.

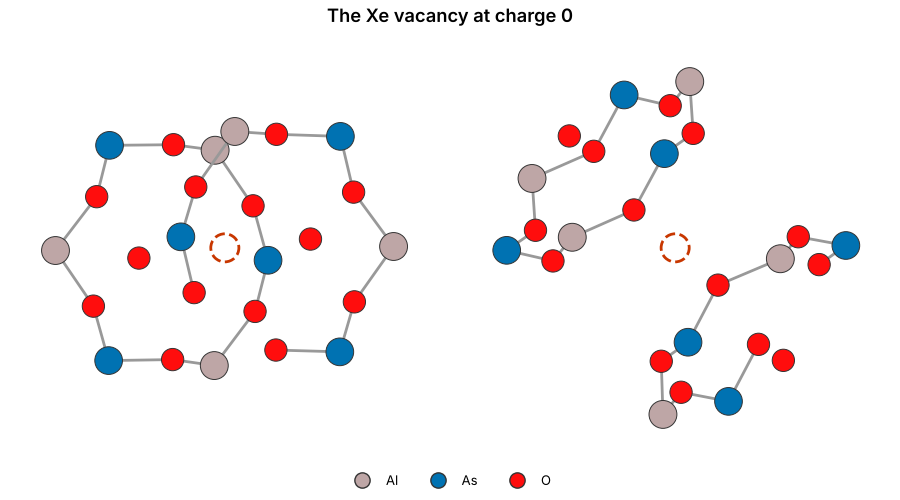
The relaxed atoms within 4.5 Å of the Xe vacancy at charge 0, in two views. The dashed ring is the site that was emptied. No atom here has moved over 0.1 Å.

#### The Xe interstitial, from void 7

##### Charge +2

VASP printed this energy after each step of the relaxation, in eV, and then these last iterations.

```
   1 F= -.14007270E+04 E0= -.14007141E+04  d E =-.257426E-01  mag=     2.0000
   1 F= -.14006200E+04 E0= -.14006090E+04  d E =-.140062E+04  mag=     2.0000
   2 F= -.14007725E+04 E0= -.14007613E+04  d E =-.140077E+04  mag=     2.0000
   3 F= -.14006630E+04 E0= -.14006525E+04  d E =-.140066E+04  mag=     2.0000
   4 F= -.14002147E+04 E0= -.14002070E+04  d E =-.140021E+04  mag=     2.0000
   5 F= -.14002344E+04 E0= -.14002261E+04  d E =-.140023E+04  mag=     2.0000
   6 F= -.13999928E+04 E0= -.13999839E+04  d E =-.139999E+04  mag=     2.0000
   7 F= -.13986627E+04 E0= -.13986535E+04  d E =-.139866E+04  mag=     2.0000
   8 F= -.13995064E+04 E0= -.13994971E+04  d E =-.139951E+04  mag=     2.0000
   9 F= -.13998450E+04 E0= -.13998354E+04  d E =-.139984E+04  mag=     2.0000
  10 F= -.13997306E+04 E0= -.13997220E+04  d E =-.139973E+04  mag=     2.0000
   1 F= -.14001700E+04 E0= -.14001600E+04  d E =-.199610E-01  mag=     0.2352
   1 F= -.13997220E+04 E0= -.13997105E+04  d E =-.139972E+04  mag=     0.0829
   2 F= -.14004466E+04 E0= -.14004363E+04  d E =-.140045E+04  mag=     0.2015
   3 F= -.14006161E+04 E0= -.14006063E+04  d E =-.140062E+04  mag=     0.1873
   4 F= -.14005218E+04 E0= -.14005118E+04  d E =-.140052E+04  mag=     0.0505
   1 F= -.14006506E+04 E0= -.14006419E+04  d E =-.174684E-01  mag=    -0.5354
   1 F= -.14004851E+04 E0= -.14004758E+04  d E =-.140049E+04  mag=    -0.6314
   2 F= -.14007354E+04 E0= -.14007263E+04  d E =-.140074E+04  mag=    -0.5844
   3 F= -.14007221E+04 E0= -.14007130E+04  d E =-.140072E+04  mag=    -0.6863
   4 F= -.13998268E+04 E0= -.13998180E+04  d E =-.139983E+04  mag=    -0.8668
   5 F= -.14006041E+04 E0= -.14005952E+04  d E =-.140060E+04  mag=    -0.7221
   6 F= -.14007118E+04 E0= -.14007025E+04  d E =-.140071E+04  mag=    -0.5060
   7 F= -.14006845E+04 E0= -.14006750E+04  d E =-.140068E+04  mag=    -0.6322
   8 F= -.14004475E+04 E0= -.14004380E+04  d E =-.140045E+04  mag=    -0.6137
   9 F= -.14007396E+04 E0= -.14007299E+04  d E =-.140074E+04  mag=    -0.5930
  10 F= -.14006678E+04 E0= -.14006579E+04  d E =-.140067E+04  mag=    -0.5702
  11 F= -.14007428E+04 E0= -.14007331E+04  d E =-.140074E+04  mag=    -0.5012
  12 F= -.14005092E+04 E0= -.14005002E+04  d E =-.140051E+04  mag=    -0.5892
  13 F= -.13995503E+04 E0= -.13995406E+04  d E =-.139955E+04  mag=    -0.2511
  14 F= -.14004895E+04 E0= -.14004802E+04  d E =-.140049E+04  mag=    -0.3891
  15 F= -.14002170E+04 E0= -.14002078E+04  d E =-.140022E+04  mag=    -0.5262
  16 F= -.14006129E+04 E0= -.14006028E+04  d E =-.140061E+04  mag=    -0.5164
   1 F= -.14006323E+04 E0= -.14006235E+04  d E =-.175447E-01  mag=    -0.4888
   1 F= -.14007892E+04 E0= -.14007813E+04  d E =-.158109E-01  mag=    -0.5933

       N       E                     dE             d eps       ncg     rms          rms(c)
DAV:   1    -0.140079401079E+04   -0.14008E+04   -0.26817E-02  1365   0.244E-01    0.899E-01
DAV:   2    -0.140078763313E+04    0.63777E-02   -0.58730E-03  1095   0.151E-01    0.652E-01
DAV:   3    -0.140078922658E+04   -0.15934E-02   -0.11661E-03   885   0.125E-01
   1 F= -.14007892E+04 E0= -.14007813E+04  d E =-.158109E-01  mag=    -0.5933

  free  energy   TOTEN  =     -1400.78922658 eV
  energy  without entropy=    -1400.77341571  energy(sigma->0) =    -1400.78132115
```

It started from PET-MAD's structure, slightly shaken. In 35 steps F fell by 0.06 eV, E0 ended at −1400.7813 eV, and the largest force ended at 0.179 eV/Å. The relaxation hadn't ended, with about 0.10 eV still to gain, so the energy is an upper bound. The cell's moment is −1.05 μB, against 0.00 without the defect. The last 19 of those steps, a run of their own, and the second sampling of k took 306 min of wall time on 60 CPU cores.

Its atoms are O 1 to 80, Al 81 to 96, As 97 to 112 and Xe 113 to 129. These are the relaxed atoms nearest to the defect, and any others that moved far, with the moments that VASP found in their spheres.

| Atom | From the defect (Å) | Offset x, y, z (Å) | Moved (Å) | Moment (μB) |
|---|---|---|---|---|
| Xe129 (the defect's) | 0.00 | 0.00 0.00 0.00 |  | −0.19 |
| Xe123 | 3.75 | −3.07 2.00 0.79 | 0.63 | −0.09 |
| O8 | 3.78 | −1.30 −0.73 3.47 | 0.05 | 0.00 |
| Xe115 | 3.78 | 3.20 1.82 0.88 | 0.44 | −0.09 |
| O9 | 3.81 | 0.16 1.55 3.47 | 0.03 | 0.01 |
| Xe118 | 3.84 | 0.04 −3.71 0.98 | 0.45 | −0.10 |
| O7 | 3.86 | 1.42 −0.86 3.48 | 0.02 | 0.00 |
| Xe124 | 3.93 | −2.97 −1.82 −1.81 | 0.37 | −0.07 |
| Xe116 | 3.96 | 3.09 −1.77 −1.74 | 0.28 | −0.05 |
| Xe113 | 4.06 | 0.13 3.67 −1.72 | 0.53 | −0.07 |
| As97 | 4.07 | 0.10 −0.02 4.07 | 0.02 | 0.00 |
| Al89 | 5.15 | −2.67 −1.62 4.09 | 0.01 | 0.00 |
| Al85 | 5.19 | 0.11 3.17 4.10 | 0.01 | 0.00 |
| Al81 | 5.26 | 2.87 −1.62 4.10 | 0.01 | 0.00 |
| Xe125 | 5.37 | −2.40 1.58 −4.53 | 0.41 | −0.04 |
| Xe121 | 6.60 | −0.06 −6.24 −2.17 | 0.31 | −0.09 |

VASP's levels round the last filled one were these, in eV.

```
 spin component 1
 k-point     1 :       0.1880    0.1870    0.5000
  band No.  band energies     occupation
    365      -3.1649      1.00000
    366      -3.1595      1.00000
    367      -3.1404      0.99999
    368      -3.1250      0.99928
    369      -3.1183      0.99668
    370      -3.1092      0.98070
    371      -3.0796      0.48912
    372      -3.0458      0.00785
    373      -0.3328      0.00000
    374      -0.3274      0.00000
    375      -0.3152      0.00000
    376      -0.3099      0.00000
 spin component 2
 k-point     1 :       0.1880    0.1870    0.5000
  band No.  band energies     occupation
    367      -3.1199      0.99763
    368      -3.1181      0.99649
    369      -3.1095      0.98164
    370      -3.1066      0.97030
    371      -3.1005      0.92734
    372      -3.0855      0.65306
    373      -0.3161      0.00000
    374      -0.3064      0.00000
    375      -0.3021      0.00000
    376      -0.2955      0.00000
    377      -0.2658      0.00000
    378      -0.2574      0.00000
```

The mean potential at the atoms differs from the perfect cell's so that −0.177 eV is added to each, and the perfect cell's highest filled level, −2.853 eV, is taken away. The shares are from VASP's projections on the atoms.

| Spin | Band | Level (eV) | Filling | Atoms spanned | Largest shares |
|---|---|---|---|---|---|
| up | 370 | −0.43 | 0.98 | 10.2 | Xe126 18%, Xe113 14%, Xe118 12% |
| up | 371 | −0.40 | 0.49 | 11.5 | Xe121 12%, Xe129 12%, Xe118 12% |
| down | 372 | −0.41 | 0.65 | 5.3 | Xe119 29%, Xe120 20%, Xe127 19% |
| down | 373 | 2.36 | 0.00 | 4.1 | O72 28%, O50 28%, O32 21% |

The defect, or an ion beside it, has taken one or more electrons from the host, each of which leaves a hole. The orbital that holds the hole, or part of it, spans 5.3 atoms and lies near the valence band's edge, so the hole has gone to the band. From this start the defect doesn't localise that carrier, so this isn't counted as a charge state of its own. The carrier is taken as free, which leaves out any weaker binding.

##### Charge 0

VASP printed this energy after each step of the relaxation, in eV, and then these last iterations.

```
   1 F= -.14051530E+04 E0= -.14051530E+04  d E =-.188651E-42  mag=     0.0014
   1 F= -.14063432E+04 E0= -.14063432E+04  d E =-.140634E+04  mag=     0.0000
   2 F= -.14060579E+04 E0= -.14060579E+04  d E =-.140606E+04  mag=     0.0000
   3 F= -.14066280E+04 E0= -.14066280E+04  d E =-.140663E+04  mag=     0.0000
   4 F= -.14066497E+04 E0= -.14066497E+04  d E =-.140665E+04  mag=     0.0000
   5 F= -.14067089E+04 E0= -.14067089E+04  d E =-.140671E+04  mag=     0.0000
   6 F= -.14067304E+04 E0= -.14067304E+04  d E =-.140673E+04  mag=     0.0000
   7 F= -.14067417E+04 E0= -.14067417E+04  d E =-.140674E+04  mag=     0.0000
   8 F= -.14067460E+04 E0= -.14067460E+04  d E =-.140675E+04  mag=     0.0000
   9 F= -.14067454E+04 E0= -.14067454E+04  d E =-.140675E+04  mag=     0.0000
  10 F= -.14067564E+04 E0= -.14067564E+04  d E =-.140676E+04  mag=     0.0000
  11 F= -.14067613E+04 E0= -.14067613E+04  d E =-.140676E+04  mag=    -0.0000
  12 F= -.14067588E+04 E0= -.14067588E+04  d E =-.140676E+04  mag=    -0.0000
  13 F= -.14067508E+04 E0= -.14067508E+04  d E =-.140675E+04  mag=    -0.0000
  14 F= -.14067678E+04 E0= -.14067678E+04  d E =-.140677E+04  mag=     0.0000
  15 F= -.14067538E+04 E0= -.14067538E+04  d E =-.140675E+04  mag=     0.0000
  16 F= -.14067625E+04 E0= -.14067625E+04  d E =-.140676E+04  mag=     0.0000
  17 F= -.14067579E+04 E0= -.14067579E+04  d E =-.140676E+04  mag=     0.0000
  18 F= -.14067687E+04 E0= -.14067687E+04  d E =-.140677E+04  mag=     0.0000
  19 F= -.14067574E+04 E0= -.14067574E+04  d E =-.140676E+04  mag=     0.0000
  20 F= -.14067741E+04 E0= -.14067741E+04  d E =-.140677E+04  mag=     0.0000
  21 F= -.14067654E+04 E0= -.14067654E+04  d E =-.140677E+04  mag=     0.0000
  22 F= -.14067762E+04 E0= -.14067762E+04  d E =-.140678E+04  mag=    -0.0000
  23 F= -.14067140E+04 E0= -.14067140E+04  d E =-.140671E+04  mag=    -0.0000
  24 F= -.14067833E+04 E0= -.14067833E+04  d E =-.140678E+04  mag=    -0.0000
  25 F= -.14067769E+04 E0= -.14067769E+04  d E =-.140678E+04  mag=    -0.0000
  26 F= -.14067825E+04 E0= -.14067825E+04  d E =-.140678E+04  mag=     0.0000
  27 F= -.14067823E+04 E0= -.14067823E+04  d E =-.140678E+04  mag=     0.0000
  28 F= -.14067831E+04 E0= -.14067831E+04  d E =-.140678E+04  mag=     0.0000
  29 F= -.14067737E+04 E0= -.14067737E+04  d E =-.140677E+04  mag=    -0.0000
  30 F= -.14067819E+04 E0= -.14067819E+04  d E =-.140678E+04  mag=    -0.0000
  31 F= -.14067777E+04 E0= -.14067777E+04  d E =-.140678E+04  mag=     0.0000
   1 F= -.14067780E+04 E0= -.14067780E+04  d E =-.739432E-18  mag=     0.0000

       N       E                     dE             d eps       ncg     rms          rms(c)
DAV:   1    -0.140677797755E+04   -0.14068E+04   -0.29738E-04   888   0.886E-02    0.213E-02
DAV:   2    -0.140677796713E+04    0.10427E-04   -0.12174E-04   848   0.671E-02    0.155E-02
DAV:   3    -0.140677796388E+04    0.32444E-05   -0.59173E-05   848   0.457E-02    0.114E-02
DAV:   4    -0.140677796234E+04    0.15379E-05   -0.36951E-05   848   0.419E-02
   1 F= -.14067780E+04 E0= -.14067780E+04  d E =-.739432E-18  mag=     0.0000

  free  energy   TOTEN  =     -1406.77796234 eV
  energy  without entropy=    -1406.77796234  energy(sigma->0) =    -1406.77796234
```

It has 2 electrons more than the nominal charges would give. It started from PET-MAD's structure, with the bonds round one or two ions bent to hold the extra charge, slightly shaken. In 33 steps F fell by 1.62 eV, E0 ended at −1406.7780 eV, and the largest force ended at 0.147 eV/Å. The cell's moment is 0.00 μB, against 0.00 without the defect. The relaxation and the second sampling of k took 164 min of wall time on 16 CPU cores.

Its atoms are O 1 to 80, Al 81 to 96, As 97 to 112 and Xe 113 to 129. These are the relaxed atoms nearest to the defect, and any others that moved far, with the moments that VASP found in their spheres.

| Atom | From the defect (Å) | Offset x, y, z (Å) | Moved (Å) | Moment (μB) |
|---|---|---|---|---|
| Xe129 (the defect's) | 0.00 | 0.00 0.00 0.00 |  | 0.00 |
| O7 | 3.83 | 1.28 −0.84 3.51 | 0.02 | 0.00 |
| O9 | 3.85 | 0.00 1.55 3.52 | 0.02 | 0.01 |
| O8 | 3.88 | −1.45 −0.76 3.52 | 0.02 | 0.00 |
| Xe118 | 3.92 | −0.02 −3.85 0.76 | 0.62 | 0.00 |
| Xe115 | 3.97 | 3.40 1.95 0.61 | 0.86 | 0.00 |
| Xe123 | 3.99 | −3.41 1.96 0.68 | 0.76 | 0.00 |
| As97 | 4.09 | −0.06 −0.02 4.09 | 0.02 | 0.00 |
| Xe124 | 4.10 | −3.17 −1.79 −1.89 | 0.38 | 0.00 |
| Xe116 | 4.12 | 3.07 −1.88 −2.00 | 0.42 | 0.00 |
| Xe113 | 4.12 | 0.05 3.63 −1.96 | 0.46 | 0.00 |
| Al81 | 5.19 | 2.71 −1.62 4.12 | 0.02 | 0.00 |
| Al85 | 5.21 | −0.05 3.18 4.12 | 0.03 | 0.00 |
| Al89 | 5.25 | −2.83 −1.61 4.12 | 0.02 | 0.00 |
| Xe117 | 5.50 | 2.41 1.40 −4.74 | 0.41 | 0.00 |
| Xe114 | 5.50 | −0.03 −2.78 −4.74 | 0.36 | 0.00 |
| Xe125 | 5.51 | −2.56 1.34 −4.70 | 0.36 | 0.00 |
| Xe121 | 6.84 | −0.01 −6.29 −2.68 | 0.76 | 0.00 |

VASP's levels round the last filled one were these, in eV.

```
 spin component 1
 k-point     1 :       0.1880    0.1870    0.5000
  band No.  band energies     occupation
    367      -2.7898      1.00000
    368      -2.7697      1.00000
    369      -2.7411      1.00000
    370      -2.7332      1.00000
    371      -2.6094      1.00000
    372      -2.5222      1.00000
    373      -0.6024      0.00000
    374      -0.5941      0.00000
    375      -0.5927      0.00000
    376      -0.5875      0.00000
    377      -0.5863      0.00000
    378      -0.5820      0.00000
 spin component 2
 k-point     1 :       0.1880    0.1870    0.5000
  band No.  band energies     occupation
    367      -2.7901      1.00000
    368      -2.7698      1.00000
    369      -2.7412      1.00000
    370      -2.7330      1.00000
    371      -2.6093      1.00000
    372      -2.5221      1.00000
    373      -0.5977      0.00000
    374      -0.5936      0.00000
    375      -0.5916      0.00000
    376      -0.5869      0.00000
    377      -0.5848      0.00000
    378      -0.5787      0.00000
```

The mean potential at the atoms differs from the perfect cell's so that −0.028 eV is added to each, and the perfect cell's highest filled level, −2.853 eV, is taken away. The shares are from VASP's projections on the atoms.

| Spin | Band | Level (eV) | Filling | Atoms spanned | Largest shares |
|---|---|---|---|---|---|
| up | 371 | 0.22 | 1.00 | 5.1 | Xe129 35%, Xe123 14%, Xe115 13% |
| up | 372 | 0.30 | 1.00 | 4 | Xe129 40%, Xe118 25%, Xe115 11% |
| up | 373 | 2.22 | 0.00 | 4.1 | O22 28%, O20 28%, O60 21% |
| down | 371 | 0.22 | 1.00 | 5.1 | Xe129 35%, Xe123 14%, Xe115 13% |
| down | 372 | 0.30 | 1.00 | 4 | Xe129 40%, Xe118 25%, Xe115 11% |
| down | 373 | 2.23 | 0.00 | 4.1 | O2 27%, O40 27%, O80 22% |

E_defect − E_perfect = −1406.7780 − (−1383.3709) = −23.407 eV.

With the second sampling of k the same atoms gave this.

```
   1 F= -.14067945E+04 E0= -.14067945E+04  d E =-.514652E-13  mag=     0.0000
```

There the difference is −1406.7945 − (−1383.3874) = −23.407 eV. The error bar is √(0.000² + 0.011²), which is rounded to 0.01 eV.

Against the pure elements, with E_F = 0, E_f = −23.407 − (−23.524) = 0.12 ± 0.01 eV. It becomes 0.12 − (0.02) = 0.09 eV when As-rich and 0.12 − (0.02) = 0.09 eV when As-poor.

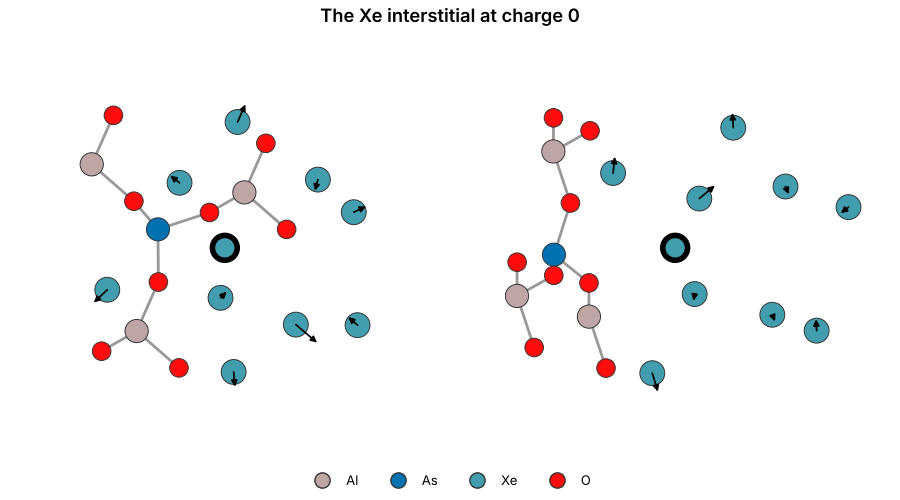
The relaxed atoms within 5.6 Å of the Xe interstitial at charge 0, in two views. The defect's own atom has a thick black ring. An arrow starts at an atom's new place and shows the move that brought it there, at true scale, where that is over 0.1 Å.

#### The Xe-on-Al antisite, on site Al3

##### Charge 0

VASP printed this energy after each step of the relaxation, in eV, and then these last iterations.

```
   1 F= -.13843843E+04 E0= -.13843843E+04  d E =-.146003E-12  mag=     1.0000
   1 F= -.13850465E+04 E0= -.13850465E+04  d E =-.138505E+04  mag=     0.9995
   2 F= -.13853001E+04 E0= -.13853001E+04  d E =-.138530E+04  mag=     0.9995
   3 F= -.13853257E+04 E0= -.13853257E+04  d E =-.138533E+04  mag=     1.0003
   4 F= -.13855015E+04 E0= -.13855015E+04  d E =-.138550E+04  mag=     1.0001
   5 F= -.13855145E+04 E0= -.13855145E+04  d E =-.138551E+04  mag=     1.0001
   6 F= -.13856526E+04 E0= -.13856526E+04  d E =-.138565E+04  mag=     0.9999
   7 F= -.13857387E+04 E0= -.13857387E+04  d E =-.138574E+04  mag=     0.9998
   8 F= -.13857819E+04 E0= -.13857819E+04  d E =-.138578E+04  mag=     0.9998
   9 F= -.13858062E+04 E0= -.13858062E+04  d E =-.138581E+04  mag=     1.0001
  10 F= -.13858514E+04 E0= -.13858514E+04  d E =-.138585E+04  mag=     1.0001
  11 F= -.13858945E+04 E0= -.13858945E+04  d E =-.138589E+04  mag=     0.9999
  12 F= -.13859214E+04 E0= -.13859214E+04  d E =-.138592E+04  mag=     1.0000
  13 F= -.13859420E+04 E0= -.13859420E+04  d E =-.138594E+04  mag=     1.0000
  14 F= -.13859681E+04 E0= -.13859681E+04  d E =-.138597E+04  mag=     1.0000
  15 F= -.13859868E+04 E0= -.13859868E+04  d E =-.138599E+04  mag=     1.0000
  16 F= -.13860051E+04 E0= -.13860051E+04  d E =-.138601E+04  mag=     1.0001
  17 F= -.13860339E+04 E0= -.13860339E+04  d E =-.138603E+04  mag=     0.9999
  18 F= -.13860388E+04 E0= -.13860388E+04  d E =-.138604E+04  mag=     1.0000
  19 F= -.13860627E+04 E0= -.13860627E+04  d E =-.138606E+04  mag=     0.9999
  20 F= -.13860672E+04 E0= -.13860672E+04  d E =-.138607E+04  mag=     1.0001
  21 F= -.13860773E+04 E0= -.13860773E+04  d E =-.138608E+04  mag=     1.0000
  22 F= -.13860843E+04 E0= -.13860843E+04  d E =-.138608E+04  mag=     1.0000
  23 F= -.13860865E+04 E0= -.13860865E+04  d E =-.138609E+04  mag=     1.0000
  24 F= -.13860931E+04 E0= -.13860931E+04  d E =-.138609E+04  mag=     1.0000
  25 F= -.13860874E+04 E0= -.13860874E+04  d E =-.138609E+04  mag=     1.0000
  26 F= -.13861000E+04 E0= -.13861000E+04  d E =-.138610E+04  mag=     1.0000
  27 F= -.13861124E+04 E0= -.13861124E+04  d E =-.138611E+04  mag=     1.0000
  28 F= -.13861230E+04 E0= -.13861230E+04  d E =-.138612E+04  mag=     1.0000
  29 F= -.13861324E+04 E0= -.13861324E+04  d E =-.138613E+04  mag=     1.0000
  30 F= -.13861535E+04 E0= -.13861535E+04  d E =-.138615E+04  mag=     1.0000
  31 F= -.13862017E+04 E0= -.13862017E+04  d E =-.138620E+04  mag=     1.0000
  32 F= -.13862642E+04 E0= -.13862642E+04  d E =-.138626E+04  mag=     1.0000
  33 F= -.13863026E+04 E0= -.13863026E+04  d E =-.138630E+04  mag=     1.0000
  34 F= -.13863601E+04 E0= -.13863601E+04  d E =-.138636E+04  mag=     1.0000
  35 F= -.13863697E+04 E0= -.13863697E+04  d E =-.138637E+04  mag=     1.0000
  36 F= -.13864047E+04 E0= -.13864047E+04  d E =-.138640E+04  mag=     1.0000
  37 F= -.13863974E+04 E0= -.13863974E+04  d E =-.138640E+04  mag=     1.0000
  38 F= -.13864230E+04 E0= -.13864230E+04  d E =-.138642E+04  mag=     1.0000
  39 F= -.13864140E+04 E0= -.13864140E+04  d E =-.138641E+04  mag=     1.0000
  40 F= -.13864301E+04 E0= -.13864301E+04  d E =-.138643E+04  mag=     1.0000
  41 F= -.13864175E+04 E0= -.13864175E+04  d E =-.138642E+04  mag=     1.0000
  42 F= -.13864503E+04 E0= -.13864503E+04  d E =-.138645E+04  mag=     1.0000
  43 F= -.13864383E+04 E0= -.13864383E+04  d E =-.138644E+04  mag=     1.0000
  44 F= -.13864697E+04 E0= -.13864697E+04  d E =-.138647E+04  mag=     1.0000
  45 F= -.13864374E+04 E0= -.13864374E+04  d E =-.138644E+04  mag=     1.0000
  46 F= -.13864832E+04 E0= -.13864832E+04  d E =-.138648E+04  mag=     1.0000
  47 F= -.13864497E+04 E0= -.13864497E+04  d E =-.138645E+04  mag=     1.0000
  48 F= -.13864902E+04 E0= -.13864902E+04  d E =-.138649E+04  mag=     1.0000
  49 F= -.13864849E+04 E0= -.13864849E+04  d E =-.138648E+04  mag=     1.0000
  50 F= -.13864947E+04 E0= -.13864947E+04  d E =-.138649E+04  mag=     1.0000
  51 F= -.13864969E+04 E0= -.13864969E+04  d E =-.138650E+04  mag=     1.0000
  52 F= -.13865063E+04 E0= -.13865063E+04  d E =-.138651E+04  mag=     1.0000
  53 F= -.13865164E+04 E0= -.13865164E+04  d E =-.138652E+04  mag=     1.0000
  54 F= -.13865051E+04 E0= -.13865051E+04  d E =-.138651E+04  mag=     1.0000
  55 F= -.13865248E+04 E0= -.13865248E+04  d E =-.138652E+04  mag=     1.0000
  56 F= -.13865170E+04 E0= -.13865170E+04  d E =-.138652E+04  mag=     1.0000
   1 F= -.13865170E+04 E0= -.13865170E+04  d E =-.812615E-15  mag=     1.0000
   1 F= -.13865204E+04 E0= -.13865204E+04  d E =-.108778E-26  mag=    -1.0000
   1 F= -.13863389E+04 E0= -.13863389E+04  d E =-.138634E+04  mag=    -0.9999
   2 F= -.13866169E+04 E0= -.13866169E+04  d E =-.138662E+04  mag=    -0.9996
   3 F= -.13866713E+04 E0= -.13866713E+04  d E =-.138667E+04  mag=    -1.0002
   4 F= -.13866810E+04 E0= -.13866810E+04  d E =-.138668E+04  mag=    -0.9999
   5 F= -.13867314E+04 E0= -.13867314E+04  d E =-.138673E+04  mag=    -1.0002
   6 F= -.13866869E+04 E0= -.13866869E+04  d E =-.138669E+04  mag=    -0.9998
   7 F= -.13867920E+04 E0= -.13867920E+04  d E =-.138679E+04  mag=    -0.9997
   8 F= -.13867928E+04 E0= -.13867928E+04  d E =-.138679E+04  mag=    -1.0001
   9 F= -.13867997E+04 E0= -.13867997E+04  d E =-.138680E+04  mag=    -0.9997
  10 F= -.13868113E+04 E0= -.13868113E+04  d E =-.138681E+04  mag=    -1.0000
  11 F= -.13868383E+04 E0= -.13868383E+04  d E =-.138684E+04  mag=    -1.0000
  12 F= -.13868248E+04 E0= -.13868248E+04  d E =-.138682E+04  mag=    -1.0000
  13 F= -.13868515E+04 E0= -.13868515E+04  d E =-.138685E+04  mag=    -1.0001
  14 F= -.13868476E+04 E0= -.13868476E+04  d E =-.138685E+04  mag=    -0.9998
  15 F= -.13868563E+04 E0= -.13868563E+04  d E =-.138686E+04  mag=    -0.9999
  16 F= -.13868426E+04 E0= -.13868426E+04  d E =-.138684E+04  mag=    -1.0000
  17 F= -.13868584E+04 E0= -.13868584E+04  d E =-.138686E+04  mag=    -0.9999
  18 F= -.13868144E+04 E0= -.13868144E+04  d E =-.138681E+04  mag=    -0.9999
  19 F= -.13868605E+04 E0= -.13868605E+04  d E =-.138686E+04  mag=    -1.0000
  20 F= -.13868563E+04 E0= -.13868563E+04  d E =-.138686E+04  mag=    -1.0000
  21 F= -.13868476E+04 E0= -.13868476E+04  d E =-.138685E+04  mag=    -1.0000
  22 F= -.13868566E+04 E0= -.13868566E+04  d E =-.138686E+04  mag=    -1.0001
   1 F= -.13868568E+04 E0= -.13868568E+04  d E =-.141500E-14  mag=    -1.0000

       N       E                     dE             d eps       ncg     rms          rms(c)
DAV:   1    -0.138685676645E+04   -0.13869E+04   -0.28397E-04   896   0.738E-02    0.345E-02
DAV:   2    -0.138685676489E+04    0.15628E-05   -0.11737E-04   816   0.638E-02    0.221E-02
DAV:   3    -0.138685675497E+04    0.99191E-05   -0.51379E-05   816   0.379E-02    0.139E-02
DAV:   4    -0.138685675380E+04    0.11769E-05   -0.34255E-05   816   0.389E-02
   1 F= -.13868568E+04 E0= -.13868568E+04  d E =-.141500E-14  mag=    -1.0000

  free  energy   TOTEN  =     -1386.85675380 eV
  energy  without entropy=    -1386.85675380  energy(sigma->0) =    -1386.85675380
```

It has 1 hole more than the nominal charges would give. It started from PET-MAD's structure, with the bonds round one or two ions bent to hold the extra charge, slightly shaken. In 82 steps F fell by 2.47 eV, E0 ended at −1386.8567 eV, and the largest force ended at 0.358 eV/Å. The cell's moment is −1.00 μB, against 0.00 without the defect. The last 24 of those steps, a run of their own, and the second sampling of k took 118 min of wall time on 16 CPU cores.

Its atoms are O 1 to 80, Al 81 to 95, As 96 to 111 and Xe 112 to 128. These are the relaxed atoms nearest to the defect, and any others that moved far, with the moments that VASP found in their spheres.

| Atom | From the defect (Å) | Offset x, y, z (Å) | Moved (Å) | Moment (μB) |
|---|---|---|---|---|
| Xe112 (the defect's) | 0.00 | 0.00 0.00 0.00 | 1.38 | 0.01 |
| O39 | 2.13 | 1.61 −1.35 0.33 | 0.70 | 0.00 |
| O17 | 2.14 | −1.75 1.18 −0.35 | 1.39 | 0.00 |
| O58 | 2.99 | 1.85 2.00 1.25 | 1.22 | −0.44 |
| O3 | 3.11 | 1.49 0.39 2.70 | 0.60 | −0.39 |
| As110 | 3.21 | 1.11 −2.80 1.10 | 0.31 | 0.00 |
| O40 | 3.26 | −1.93 −1.14 2.36 | 0.34 | 0.82 |
| As98 | 3.30 | −2.29 2.20 0.89 | 0.43 | 0.00 |
| O78 | 3.34 | −0.42 −3.26 0.57 | 0.31 | 0.00 |
| O11 | 3.52 | −1.79 1.80 2.45 | 0.34 | 0.00 |
| Xe119 | 3.76 | −2.48 −1.55 −2.37 | 0.81 | 0.00 |
| O71 | 3.97 | 1.06 −2.65 2.76 | 0.25 | −0.01 |
| O19 | 4.05 | −1.59 3.69 0.53 | 0.32 | 0.00 |
| O2 | 4.11 | −1.74 −1.06 3.57 | 0.33 | 0.82 |
| As106 | 4.42 | 3.50 2.32 1.39 | 0.57 | 0.01 |
| O37 | 4.50 | 2.26 −3.86 0.52 | 0.41 | 0.00 |
| O18 | 4.52 | −3.96 2.05 0.74 | 1.08 | −0.01 |
| As97 | 4.56 | 1.19 0.60 4.36 | 0.30 | 0.00 |
| O77 | 4.62 | −3.20 −3.29 0.60 | 0.38 | 0.00 |
| O80 | 4.64 | 3.83 −1.17 2.34 | 0.36 | 0.84 |
| Al94 | 4.68 | −1.80 −4.14 1.22 | 0.34 | 0.00 |
| O79 | 4.68 | −4.55 −0.91 0.58 | 0.35 | 0.01 |
| O57 | 4.68 | 4.49 1.15 0.67 | 0.64 | 0.01 |
| O20 | 4.89 | 0.83 4.11 2.51 | 0.63 | −0.84 |

These pairs are much closer than any of their kind in the perfect crystal: Xe–As at 3.21 Å and Xe–As at 3.30 Å.

VASP's levels round the last filled one were these, in eV.

```
 spin component 1
 k-point     1 :       0.1880    0.1870    0.5000
  band No.  band energies     occupation
    365      -2.8245      1.00000
    366      -2.8106      1.00000
    367      -2.7858      1.00000
    368      -2.7786      1.00000
    369      -2.7441      1.00000
    370      -2.7152      1.00000
    371      -1.0185      0.00000
    372      -0.7849      0.00000
    373      -0.7775      0.00000
    374      -0.7704      0.00000
    375      -0.7610      0.00000
    376      -0.2895      0.00000
 spin component 2
 k-point     1 :       0.1880    0.1870    0.5000
  band No.  band energies     occupation
    366      -2.8279      1.00000
    367      -2.8124      1.00000
    368      -2.7856      1.00000
    369      -2.7784      1.00000
    370      -2.7437      1.00000
    371      -2.7159      1.00000
    372      -0.7786      0.00000
    373      -0.7694      0.00000
    374      -0.7638      0.00000
    375      -0.7558      0.00000
    376      -0.3408      0.00000
    377      -0.3237      0.00000
```

The mean potential at the atoms differs from the perfect cell's so that +0.015 eV is added to each, and the perfect cell's highest filled level, −2.853 eV, is taken away. The shares are from VASP's projections on the atoms.

| Spin | Band | Level (eV) | Filling | Atoms spanned | Largest shares |
|---|---|---|---|---|---|
| up | 369 | 0.12 | 1.00 | 4.4 | Xe116 37%, Xe114 25%, Xe126 13% |
| up | 370 | 0.15 | 1.00 | 4.6 | Xe113 37%, Xe125 18%, Xe117 17% |
| up | 371 | 1.85 | 0.00 | 2.9 | O58 43%, O3 39%, O6 6% |
| up | 372 | 2.08 | 0.00 | 3.3 | O30 37%, O12 37%, O70 12% |
| up | 373 | 2.09 | 0.00 | 2.9 | O12 41%, O30 41%, O70 8% |
| up | 374 | 2.10 | 0.00 | 2.6 | O70 43%, O52 43%, O12 5% |
| up | 375 | 2.11 | 0.00 | 3.6 | O70 34%, O52 34%, O12 15% |
| down | 370 | 0.12 | 1.00 | 4.4 | Xe116 37%, Xe114 25%, Xe126 13% |
| down | 371 | 0.15 | 1.00 | 4.5 | Xe113 38%, Xe125 18%, Xe117 17% |
| down | 372 | 2.09 | 0.00 | 3.5 | O10 35%, O32 35%, O72 14% |
| down | 373 | 2.10 | 0.00 | 4.2 | O10 27%, O32 27%, O50 22% |
| down | 374 | 2.10 | 0.00 | 4.3 | O50 26%, O72 26%, O10 23% |
| down | 375 | 2.11 | 0.00 | 3.5 | O50 36%, O72 35%, O10 13% |

E_defect − E_perfect = −1386.8567 − (−1383.3709) = −3.486 eV.

With the second sampling of k the same atoms gave this.

```
   1 F= -.13868732E+04 E0= -.13868732E+04  d E =-.151425E-19  mag=    -1.0003
```

There the difference is −1386.8732 − (−1383.3874) = −3.486 eV. The error bar is √(0.000² + 0.010²), which is rounded to 0.01 eV.

Against the pure elements, with E_F = 0, E_f = −3.486 + (−6.668) − (−23.524) = 13.37 ± 0.01 eV. It becomes 13.37 + (−8.91) − (0.02) = 4.44 eV when As-rich and 13.37 + (−8.59) − (0.02) = 4.76 eV when As-poor.

#### The Xe-on-As antisite, on site As8

##### Charge 0

VASP printed this energy after each step of the relaxation, in eV, and then these last iterations.

```
   1 F= -.13765461E+04 E0= -.13765461E+04  d E =-.256415E-14  mag=     0.9995
   1 F= -.13787275E+04 E0= -.13787275E+04  d E =-.137873E+04  mag=    -6.9940
   2 F= -.13784284E+04 E0= -.13784284E+04  d E =-.137843E+04  mag=    -6.9967
   3 F= -.13791392E+04 E0= -.13791392E+04  d E =-.137914E+04  mag=    -6.9982
   4 F= -.13791657E+04 E0= -.13791657E+04  d E =-.137917E+04  mag=    -6.9962
   5 F= -.13792722E+04 E0= -.13792722E+04  d E =-.137927E+04  mag=    -6.9964
   6 F= -.13793152E+04 E0= -.13793152E+04  d E =-.137932E+04  mag=    -7.0017
   7 F= -.13793806E+04 E0= -.13793806E+04  d E =-.137938E+04  mag=    -6.9978
   8 F= -.13793616E+04 E0= -.13793616E+04  d E =-.137936E+04  mag=    -7.0008
   9 F= -.13794153E+04 E0= -.13794153E+04  d E =-.137942E+04  mag=    -7.0039
  10 F= -.13793990E+04 E0= -.13793990E+04  d E =-.137940E+04  mag=    -7.0056
  11 F= -.13794404E+04 E0= -.13794404E+04  d E =-.137944E+04  mag=    -6.9973
  12 F= -.13794322E+04 E0= -.13794322E+04  d E =-.137943E+04  mag=    -6.9981
  13 F= -.13794488E+04 E0= -.13794488E+04  d E =-.137945E+04  mag=    -6.9997
  14 F= -.13794393E+04 E0= -.13794393E+04  d E =-.137944E+04  mag=    -7.0007
  15 F= -.13794627E+04 E0= -.13794627E+04  d E =-.137946E+04  mag=    -6.9992
  16 F= -.13794308E+04 E0= -.13794308E+04  d E =-.137943E+04  mag=    -7.0004
  17 F= -.13794714E+04 E0= -.13794714E+04  d E =-.137947E+04  mag=    -6.9999
  18 F= -.13794556E+04 E0= -.13794556E+04  d E =-.137946E+04  mag=    -7.0010
  19 F= -.13794636E+04 E0= -.13794636E+04  d E =-.137946E+04  mag=    -7.0003
  20 F= -.13794669E+04 E0= -.13794669E+04  d E =-.137947E+04  mag=    -6.9999
  21 F= -.13794610E+04 E0= -.13794610E+04  d E =-.137946E+04  mag=    -6.9981
  22 F= -.13794622E+04 E0= -.13794622E+04  d E =-.137946E+04  mag=    -6.9986
  23 F= -.13794634E+04 E0= -.13794634E+04  d E =-.137946E+04  mag=    -7.0012
  24 F= -.13794681E+04 E0= -.13794681E+04  d E =-.137947E+04  mag=    -7.0014
   1 F= -.13794681E+04 E0= -.13794681E+04  d E =-.574613E-38  mag=    -7.0000

       N       E                     dE             d eps       ncg     rms          rms(c)
DAV:   1    -0.137946818079E+04   -0.13795E+04   -0.94452E-04  1216   0.117E-01    0.518E-02
DAV:   2    -0.137946812665E+04    0.54139E-04   -0.27050E-04   816   0.781E-02    0.372E-02
DAV:   3    -0.137946809967E+04    0.26981E-04   -0.94102E-05   816   0.711E-02    0.235E-02
DAV:   4    -0.137946810225E+04   -0.25756E-05   -0.75487E-05   816   0.482E-02
   1 F= -.13794681E+04 E0= -.13794681E+04  d E =-.574613E-38  mag=    -7.0000

  free  energy   TOTEN  =     -1379.46810225 eV
  energy  without entropy=    -1379.46810225  energy(sigma->0) =    -1379.46810225
```

It has 3 holes more than the nominal charges would give. It started from PET-MAD's structure, with the bonds round one or two ions bent to hold the extra charge, slightly shaken. In 26 steps F fell by 2.92 eV, E0 ended at −1379.4681 eV, and the largest force ended at 0.360 eV/Å. The cell's moment is −7.00 μB, against 0.00 without the defect. The relaxation and the second sampling of k took 80 min of wall time on 16 CPU cores.

Its atoms are O 1 to 80, Al 81 to 96, As 97 to 111 and Xe 112 to 128. These are the relaxed atoms nearest to the defect, and any others that moved far, with the moments that VASP found in their spheres.

| Atom | From the defect (Å) | Offset x, y, z (Å) | Moved (Å) | Moment (μB) |
|---|---|---|---|---|
| Xe112 (the defect's) | 0.00 | 0.00 0.00 0.00 | 0.70 | 0.20 |
| O34 | 1.99 | −1.20 0.70 1.43 | 0.52 | 0.06 |
| O33 | 2.00 | 1.19 −0.67 −1.46 | 0.88 | 0.04 |
| O35 | 2.01 | 1.62 0.58 1.03 | 0.19 | 0.17 |
| O36 | 2.01 | 0.29 −1.70 1.04 | 0.23 | 0.18 |
| O61 | 2.90 | −2.35 1.35 −1.04 | 0.26 | 0.00 |
| O52 | 2.96 | 0.43 2.83 −0.74 | 0.13 | −0.78 |
| O72 | 2.96 | −2.23 −1.80 −0.73 | 0.11 | −0.78 |
| Al96 | 3.07 | −2.59 1.50 0.71 | 0.42 | 0.00 |
| Al85 | 3.22 | 0.69 −0.39 −3.12 | 0.31 | 0.00 |
| O27 | 3.24 | −0.83 0.49 −3.09 | 0.49 | −0.01 |
| Al84 | 3.35 | 0.40 −3.31 0.33 | 0.19 | 0.00 |
| Al88 | 3.36 | 3.08 1.31 0.32 | 0.18 | 0.00 |
| O70 | 3.66 | 0.48 3.06 −1.95 | 0.14 | −0.80 |
| O32 | 4.11 | 3.50 −2.02 −0.75 | 0.33 | 0.82 |
| O75 | 4.26 | −4.03 0.66 1.19 | 0.36 | 0.00 |
| O16 | 4.28 | −2.63 3.16 1.19 | 0.42 | 0.00 |
| O28 | 4.34 | 1.97 0.55 −3.83 | 0.31 | 0.00 |
| O14 | 4.48 | 1.90 −3.94 0.97 | 0.36 | 0.01 |
| O74 | 4.48 | 4.37 0.32 0.96 | 0.32 | 0.01 |

On the way, 4 of the magnetic ions' moments turned over, so this energy also has that change of spin order in it.

These pairs are much closer than any of their kind in the perfect crystal: Xe–Al at 3.07 Å, Al–Xe at 3.22 Å, Al–Xe at 3.35 Å and Al–Xe at 3.36 Å.

VASP's levels round the last filled one were these, in eV.

```
 spin component 1
 k-point     1 :       0.1880    0.1870    0.5000
  band No.  band energies     occupation
    361      -2.9452      1.00000
    362      -2.9417      1.00000
    363      -2.9153      1.00000
    364      -2.9000      1.00000
    365      -2.8957      1.00000
    366      -1.9160      1.00000
    367      -0.8675      0.00000
    368      -0.7073      0.00000
    369      -0.6751      0.00000
    370      -0.6696      0.00000
    371      -0.6554      0.00000
    372      -0.6238      0.00000
 spin component 2
 k-point     1 :       0.1880    0.1870    0.5000
  band No.  band energies     occupation
    368      -2.9499      1.00000
    369      -2.9444      1.00000
    370      -2.9152      1.00000
    371      -2.9050      1.00000
    372      -2.8998      1.00000
    373      -2.8952      1.00000
    374      -0.6609      0.00000
    375      -0.5966      0.00000
    376      -0.5944      0.00000
    377      -0.4797      0.00000
    378      -0.4630      0.00000
    379       0.2290      0.00000
```

The mean potential at the atoms differs from the perfect cell's so that +0.020 eV is added to each, and the perfect cell's highest filled level, −2.853 eV, is taken away. The shares are from VASP's projections on the atoms.

| Spin | Band | Level (eV) | Filling | Atoms spanned | Largest shares |
|---|---|---|---|---|---|
| up | 366 | 0.96 | 1.00 | 6.2 | Xe112 30%, O36 14%, O35 14% |
| up | 367 | 2.01 | 0.00 | 5.1 | O50 24%, O70 22%, O72 22% |
| down | 373 | −0.02 | 1.00 | 5.9 | Xe116 30%, Xe114 21%, Xe121 13% |
| down | 374 | 2.21 | 0.00 | 3.9 | Xe112 43%, O36 18%, O35 18% |

E_defect − E_perfect = −1379.4681 − (−1383.3709) = 3.903 eV.

With the second sampling of k the same atoms gave this.

```
   1 F= -.13794822E+04 E0= -.13794822E+04  d E =-.513510E-39  mag=    -6.9996
```

There the difference is −1379.4822 − (−1383.3874) = 3.905 eV. The error bar is √(0.002² + 0.009²), which is rounded to 0.01 eV.

Against the pure elements, with E_F = 0, E_f = 3.903 + (−14.596) − (−23.524) = 12.83 ± 0.01 eV. It becomes 12.83 + (−4.53) − (0.02) = 8.27 eV when As-rich and 12.83 + (−4.85) − (0.02) = 7.95 eV when As-poor.

#### The O vacancy, on site O14

##### Charge +2

VASP printed this energy after each step of the relaxation, in eV, and then these last iterations.

```
   1 F= -.13676834E+04 E0= -.13676743E+04  d E =-.182702E-01  mag=     0.0256
   1 F= -.13681981E+04 E0= -.13681878E+04  d E =-.136820E+04  mag=     0.1847
   2 F= -.13681321E+04 E0= -.13681211E+04  d E =-.136813E+04  mag=     0.4368
   3 F= -.13677061E+04 E0= -.13676966E+04  d E =-.136771E+04  mag=     0.0161
   4 F= -.13672530E+04 E0= -.13672430E+04  d E =-.136725E+04  mag=     0.1017
   5 F= -.13679057E+04 E0= -.13678959E+04  d E =-.136791E+04  mag=     0.0046
   6 F= -.13672969E+04 E0= -.13672872E+04  d E =-.136730E+04  mag=     0.0000
   7 F= -.13681638E+04 E0= -.13681542E+04  d E =-.136816E+04  mag=     0.0007
   8 F= -.13681440E+04 E0= -.13681348E+04  d E =-.136814E+04  mag=     0.0004
   9 F= -.13683240E+04 E0= -.13683145E+04  d E =-.136832E+04  mag=     0.0018
  10 F= -.13682274E+04 E0= -.13682178E+04  d E =-.136823E+04  mag=     0.0017
  11 F= -.13684163E+04 E0= -.13684067E+04  d E =-.136842E+04  mag=     0.0003
  12 F= -.13680514E+04 E0= -.13680423E+04  d E =-.136805E+04  mag=     0.0005
  13 F= -.13684837E+04 E0= -.13684740E+04  d E =-.136848E+04  mag=     0.0014
  14 F= -.13683280E+04 E0= -.13683192E+04  d E =-.136833E+04  mag=     0.0014
  15 F= -.13672215E+04 E0= -.13672137E+04  d E =-.136722E+04  mag=    -0.0063
  16 F= -.13683756E+04 E0= -.13683668E+04  d E =-.136838E+04  mag=     0.0015
  17 F= -.13682880E+04 E0= -.13682789E+04  d E =-.136829E+04  mag=     0.0252
   1 F= -.13683877E+04 E0= -.13683796E+04  d E =-.161829E-01  mag=    -1.9959
   1 F= -.13682689E+04 E0= -.13682600E+04  d E =-.177943E-01  mag=    -1.9996
   1 F= -.13685163E+04 E0= -.13685072E+04  d E =-.181237E-01  mag=    -1.9986
   1 F= -.13685435E+04 E0= -.13685356E+04  d E =-.159254E-01  mag=    -1.9989
   1 F= -.13685426E+04 E0= -.13685341E+04  d E =-.170474E-01  mag=    -0.0021
   1 F= -.13684868E+04 E0= -.13684777E+04  d E =-.136849E+04  mag=    -0.0003
   2 F= -.13668674E+04 E0= -.13668591E+04  d E =-.136687E+04  mag=    -0.0005
   3 F= -.13683508E+04 E0= -.13683413E+04  d E =-.136835E+04  mag=    -0.0073
   4 F= -.13678821E+04 E0= -.13678737E+04  d E =-.136788E+04  mag=    -0.0010
   5 F= -.13683141E+04 E0= -.13683048E+04  d E =-.136831E+04  mag=    -0.0004
   6 F= -.13683962E+04 E0= -.13683867E+04  d E =-.136840E+04  mag=    -0.0003
   7 F= -.13683696E+04 E0= -.13683606E+04  d E =-.136837E+04  mag=    -0.0009
   8 F= -.13680070E+04 E0= -.13679985E+04  d E =-.136801E+04  mag=    -0.0054
   9 F= -.13683989E+04 E0= -.13683903E+04  d E =-.136840E+04  mag=    -0.0049
  10 F= -.13680179E+04 E0= -.13680102E+04  d E =-.136802E+04  mag=    -0.0111
  11 F= -.13667856E+04 E0= -.13667793E+04  d E =-.136679E+04  mag=    -0.0000
  12 F= -.13678091E+04 E0= -.13678014E+04  d E =-.136781E+04  mag=    -0.0215
   1 F= -.13682075E+04 E0= -.13681991E+04  d E =-.167598E-01  mag=    -0.0053
   1 F= -.13685429E+04 E0= -.13685341E+04  d E =-.175751E-01  mag=    -0.0031

       N       E                     dE             d eps       ncg     rms          rms(c)
DAV:   1    -0.136855233320E+04   -0.13686E+04   -0.89426E-02  1965   0.254E-01    0.146E+00
DAV:   2    -0.136854459858E+04    0.77346E-02   -0.75353E-03  1335   0.166E-01    0.132E+00
DAV:   3    -0.136854286981E+04    0.17288E-02   -0.18417E-03   915   0.788E-02
   1 F= -.13685429E+04 E0= -.13685341E+04  d E =-.175751E-01  mag=    -0.0031

  free  energy   TOTEN  =     -1368.54286981 eV
  energy  without entropy=    -1368.52529475  energy(sigma->0) =    -1368.53408228
```

It started from the perfect crystal's positions, slightly shaken. In 37 steps F fell by 0.86 eV, E0 ended at −1368.5341 eV, and the largest force ended at 0.696 eV/Å. The cell's moment is −0.03 μB, against 0.00 without the defect. The last 15 of those steps, a run of their own, and the second sampling of k took 203 min of wall time on 60 CPU cores.

Its atoms are O 1 to 79, Al 80 to 95, As 96 to 111 and Xe 112 to 127. These are the relaxed atoms nearest to the defect, and any others that moved far, with the moments that VASP found in their spheres.

| Atom | From the defect (Å) | Offset x, y, z (Å) | Moved (Å) | Moment (μB) |
|---|---|---|---|---|
| As98 | 1.61 | −1.24 0.77 0.67 | 0.17 | −0.24 |
| Al82 | 2.59 | 2.11 −1.19 0.91 | 0.88 | 0.00 |
| O18 | 2.61 | −1.15 2.34 0.05 | 0.19 | −0.14 |
| O17 | 2.66 | −2.66 0.09 0.03 | 0.10 | −0.16 |
| O3 | 2.86 | 1.39 −0.78 2.37 | 0.07 | 0.00 |
| O11 | 2.87 | −1.39 0.87 2.35 | 0.14 | −0.14 |
| O57 | 2.94 | 2.94 0.01 0.04 | 0.17 | 0.01 |
| O38 | 2.98 | 1.59 −2.53 0.05 | 0.20 | 0.01 |
| O39 | 3.22 | −1.32 −2.37 1.73 | 0.06 | 0.82 |
| O19 | 3.32 | 1.46 2.40 1.76 | 0.09 | −0.82 |
| Xe118 | 3.57 | −1.26 −2.26 −2.46 | 0.14 | 0.00 |
| Xe119 | 3.71 | 1.51 2.35 −2.45 | 0.13 | 0.00 |
| O2 | 4.01 | −1.32 −2.37 2.96 | 0.05 | 0.82 |
| O21 | 4.11 | 1.45 2.41 2.99 | 0.09 | −0.82 |

VASP's levels round the last filled one were these, in eV.

```
 spin component 1
 k-point     1 :       0.1880    0.1870    0.5000
  band No.  band energies     occupation
    359      -2.9968      1.00000
    360      -2.9876      0.99999
    361      -2.9774      0.99977
    362      -2.9718      0.99907
    363      -2.9687      0.99806
    364      -2.9605      0.98964
    365      -1.9266      0.00000
    366      -0.9565      0.00000
    367      -0.9502      0.00000
    368      -0.9216      0.00000
    369      -0.9123      0.00000
    370      -0.0991      0.00000
 spin component 2
 k-point     1 :       0.1880    0.1870    0.5000
  band No.  band energies     occupation
    359      -2.9614      0.99117
    360      -2.9594      0.98715
    361      -2.9537      0.96653
    362      -2.9484      0.92714
    363      -2.9455      0.89365
    364      -2.9354      0.70280
    365      -2.9295      0.54783
    366      -2.4002      0.00000
    367      -2.1121      0.00000
    368      -1.0018      0.00000
    369      -0.9835      0.00000
    370      -0.1197      0.00000
```

The mean potential at the atoms differs from the perfect cell's so that +0.037 eV is added to each, and the perfect cell's highest filled level, −2.853 eV, is taken away. The shares are from VASP's projections on the atoms.

| Spin | Band | Level (eV) | Filling | Atoms spanned | Largest shares |
|---|---|---|---|---|---|
| up | 364 | −0.07 | 0.99 | 3.1 | Xe127 52%, Xe126 23%, O33 3% |
| up | 365 | 0.96 | 0.00 | 4.5 | As98 36%, O17 19%, O11 18% |
| up | 366 | 1.93 | 0.00 | 2.4 | O61 46%, O59 46%, O21 3% |
| up | 367 | 1.94 | 0.00 | 2.3 | O61 47%, O59 47% |
| up | 368 | 1.97 | 0.00 | 2.3 | O19 47%, O21 47% |
| up | 369 | 1.98 | 0.00 | 2.4 | O19 46%, O21 46% |
| down | 364 | −0.05 | 0.70 | 8.1 | Xe114 25%, Xe120 14%, Xe117 10% |
| down | 365 | −0.04 | 0.55 | 16.1 | Xe127 8%, O55 7%, O35 7% |
| down | 366 | 0.49 | 0.00 | 2.3 | O41 54%, O79 39% |
| down | 367 | 0.78 | 0.00 | 2.1 | O41 51%, O79 45% |
| down | 368 | 1.89 | 0.00 | 2.1 | O2 49%, O39 48% |
| down | 369 | 1.91 | 0.00 | 2.1 | O2 49%, O39 49% |

The defect, or an ion beside it, has taken one or more electrons from the host, each of which leaves a hole. The orbital that holds the hole, or part of it, spans 8.1 atoms and lies near the valence band's edge, so the hole has gone to the band. From this start the defect doesn't localise that carrier, so this isn't counted as a charge state of its own. The carrier is taken as free, which leaves out any weaker binding.

#### The O interstitial, from void 3

##### Charge +1

VASP printed this energy after each step of the relaxation, in eV, and then these last iterations.

```
   1 F= -.13835077E+04 E0= -.13835016E+04  d E =-.121322E-01  mag=     0.5402
   1 F= -.13833242E+04 E0= -.13833211E+04  d E =-.138332E+04  mag=     0.7961
   2 F= -.13836358E+04 E0= -.13836312E+04  d E =-.138364E+04  mag=     0.6191
   3 F= -.13835661E+04 E0= -.13835643E+04  d E =-.138357E+04  mag=     0.8784
   4 F= -.13830255E+04 E0= -.13830254E+04  d E =-.138303E+04  mag=     1.0036
   5 F= -.13836217E+04 E0= -.13836184E+04  d E =-.138362E+04  mag=     0.8973
   6 F= -.13835851E+04 E0= -.13835847E+04  d E =-.138359E+04  mag=     1.0090
   7 F= -.13836986E+04 E0= -.13836974E+04  d E =-.138370E+04  mag=     0.9655
   8 F= -.13836449E+04 E0= -.13836449E+04  d E =-.138364E+04  mag=     1.0000
   9 F= -.13837608E+04 E0= -.13837600E+04  d E =-.138376E+04  mag=     0.9816
  10 F= -.13837324E+04 E0= -.13837324E+04  d E =-.138373E+04  mag=     1.0000
  11 F= -.13838280E+04 E0= -.13838280E+04  d E =-.138383E+04  mag=     0.9999
  12 F= -.13838215E+04 E0= -.13838215E+04  d E =-.138382E+04  mag=     1.0000
  13 F= -.13838592E+04 E0= -.13838592E+04  d E =-.138386E+04  mag=     1.0000
  14 F= -.13838641E+04 E0= -.13838641E+04  d E =-.138386E+04  mag=     1.0000
  15 F= -.13838803E+04 E0= -.13838803E+04  d E =-.138388E+04  mag=     1.0000
  16 F= -.13838917E+04 E0= -.13838917E+04  d E =-.138389E+04  mag=     1.0000
  17 F= -.13838909E+04 E0= -.13838909E+04  d E =-.138389E+04  mag=     1.0000
  18 F= -.13838846E+04 E0= -.13838846E+04  d E =-.138388E+04  mag=     1.0000
  19 F= -.13838818E+04 E0= -.13838818E+04  d E =-.138388E+04  mag=     1.0000
  20 F= -.13839037E+04 E0= -.13839037E+04  d E =-.138390E+04  mag=     1.0000
  21 F= -.13838987E+04 E0= -.13838987E+04  d E =-.138390E+04  mag=     1.0000
  22 F= -.13839184E+04 E0= -.13839184E+04  d E =-.138392E+04  mag=     1.0000
  23 F= -.13839262E+04 E0= -.13839262E+04  d E =-.138393E+04  mag=     1.0000
  24 F= -.13839486E+04 E0= -.13839486E+04  d E =-.138395E+04  mag=     1.0000
  25 F= -.13839704E+04 E0= -.13839704E+04  d E =-.138397E+04  mag=     1.0000
  26 F= -.13839819E+04 E0= -.13839819E+04  d E =-.138398E+04  mag=     1.0000
  27 F= -.13840305E+04 E0= -.13840305E+04  d E =-.138403E+04  mag=     1.0000
  28 F= -.13840381E+04 E0= -.13840381E+04  d E =-.138404E+04  mag=     1.0000
  29 F= -.13840597E+04 E0= -.13840597E+04  d E =-.138406E+04  mag=     1.0000
  30 F= -.13840352E+04 E0= -.13840352E+04  d E =-.138404E+04  mag=     1.0000
  31 F= -.13840777E+04 E0= -.13840777E+04  d E =-.138408E+04  mag=     1.0000
  32 F= -.13840427E+04 E0= -.13840427E+04  d E =-.138404E+04  mag=     1.0000
  33 F= -.13840837E+04 E0= -.13840837E+04  d E =-.138408E+04  mag=     1.0000
  34 F= -.13840565E+04 E0= -.13840565E+04  d E =-.138406E+04  mag=     1.0000
  35 F= -.13840895E+04 E0= -.13840895E+04  d E =-.138409E+04  mag=     1.0000
  36 F= -.13840825E+04 E0= -.13840825E+04  d E =-.138408E+04  mag=     1.0000
  37 F= -.13840822E+04 E0= -.13840822E+04  d E =-.138408E+04  mag=     1.0000
  38 F= -.13840729E+04 E0= -.13840729E+04  d E =-.138407E+04  mag=     1.0000
  39 F= -.13841036E+04 E0= -.13841036E+04  d E =-.138410E+04  mag=     1.0000
  40 F= -.13840887E+04 E0= -.13840887E+04  d E =-.138409E+04  mag=     1.0000
  41 F= -.13841021E+04 E0= -.13841021E+04  d E =-.138410E+04  mag=     1.0000
  42 F= -.13840816E+04 E0= -.13840816E+04  d E =-.138408E+04  mag=     1.0000
  43 F= -.13841142E+04 E0= -.13841142E+04  d E =-.138411E+04  mag=     1.0000
  44 F= -.13840864E+04 E0= -.13840864E+04  d E =-.138409E+04  mag=     1.0000
  45 F= -.13841147E+04 E0= -.13841147E+04  d E =-.138411E+04  mag=     1.0000
  46 F= -.13840929E+04 E0= -.13840929E+04  d E =-.138409E+04  mag=     1.0000
  47 F= -.13841158E+04 E0= -.13841158E+04  d E =-.138412E+04  mag=     1.0000
  48 F= -.13841053E+04 E0= -.13841053E+04  d E =-.138411E+04  mag=     1.0000
  49 F= -.13841090E+04 E0= -.13841090E+04  d E =-.138411E+04  mag=     1.0000
  50 F= -.13841143E+04 E0= -.13841143E+04  d E =-.138411E+04  mag=     1.0000
   1 F= -.13841161E+04 E0= -.13841161E+04  d E =-.525774E-21  mag=     1.0000

       N       E                     dE             d eps       ncg     rms          rms(c)
DAV:   1    -0.138411604778E+04   -0.13841E+04   -0.11288E-04   824   0.470E-02    0.323E-02
DAV:   2    -0.138411606014E+04   -0.12365E-04   -0.46921E-05   784   0.298E-02    0.319E-02
DAV:   3    -0.138411606410E+04   -0.39600E-05   -0.30409E-05   816   0.286E-02
   1 F= -.13841161E+04 E0= -.13841161E+04  d E =-.525774E-21  mag=     1.0000

  free  energy   TOTEN  =     -1384.11606410 eV
  energy  without entropy=    -1384.11606410  energy(sigma->0) =    -1384.11606410
```

It has 3 holes more than the nominal charges would give. It started from PET-MAD's structure, with the bonds round one or two ions bent to hold the extra charge, slightly shaken. In 52 steps F fell by 0.61 eV, E0 ended at −1384.1161 eV, and the largest force ended at 0.160 eV/Å. The cell's moment is 1.00 μB, against 0.00 without the defect. The relaxation and the second sampling of k took 317 min of wall time on 16 CPU cores.

Its atoms are O 1 to 81, Al 82 to 97, As 98 to 113 and Xe 114 to 129. These are the relaxed atoms nearest to the defect, and any others that moved far, with the moments that VASP found in their spheres.

| Atom | From the defect (Å) | Offset x, y, z (Å) | Moved (Å) | Moment (μB) |
|---|---|---|---|---|
| O81 (the defect's) | 0.00 | 0.00 0.00 0.00 |  | 0.59 |
| Xe125 | 2.09 | 1.60 0.42 1.28 | 1.89 | 0.00 |
| Xe123 | 2.53 | −1.07 0.82 −2.15 | 0.46 | 0.12 |
| Xe114 | 2.85 | −1.57 −2.26 0.74 | 0.34 | 0.13 |
| Xe127 | 4.03 | −1.56 0.83 3.62 | 0.30 | 0.00 |
| Xe115 | 4.64 | 4.01 0.67 −2.24 | 0.14 | 0.00 |
| Xe117 | 4.65 | −4.07 2.19 0.50 | 0.25 | 0.00 |
| Xe118 | 4.88 | 1.26 −4.18 −2.18 | 0.12 | 0.00 |
| O46 | 4.97 | 1.37 0.64 −4.73 | 0.05 | 0.01 |
| O25 | 5.04 | −0.04 −1.79 −4.71 | 0.08 | 0.00 |
| Xe122 | 5.07 | 4.22 −2.72 0.67 | 0.24 | 0.00 |
| Xe119 | 5.54 | 4.18 0.79 3.54 | 0.24 | −0.01 |
| O44 | 5.59 | 0.01 2.97 −4.73 | 0.07 | 0.00 |
| Al87 | 5.61 | 1.37 −0.99 −5.35 | 0.05 | 0.00 |
| Xe124 | 6.00 | 1.59 4.86 3.13 | 0.71 | 0.01 |

These pairs are much closer than any of their kind in the perfect crystal: Xe–Xe at 3.45 Å.

VASP's levels round the last filled one were these, in eV.

```
 spin component 1
 k-point     1 :       0.1880    0.1870    0.5000
  band No.  band energies     occupation
    366      -2.5783      1.00000
    367      -2.5746      1.00000
    368      -2.5590      1.00000
    369      -2.5560      1.00000
    370      -2.5528      1.00000
    371      -2.5499      1.00000
    372      -1.5922      0.00000
    373      -0.3161      0.00000
    374      -0.3050      0.00000
    375      -0.2871      0.00000
    376      -0.2867      0.00000
    377      -0.2553      0.00000
 spin component 2
 k-point     1 :       0.1880    0.1870    0.5000
  band No.  band energies     occupation
    365      -2.5784      1.00000
    366      -2.5749      1.00000
    367      -2.5589      1.00000
    368      -2.5558      1.00000
    369      -2.5529      1.00000
    370      -2.5501      1.00000
    371      -2.0348      0.00000
    372      -1.1728      0.00000
    373      -0.2960      0.00000
    374      -0.2936      0.00000
    375      -0.2607      0.00000
    376      -0.2555      0.00000
```

The mean potential at the atoms differs from the perfect cell's so that −0.213 eV is added to each, and the perfect cell's highest filled level, −2.853 eV, is taken away. The shares are from VASP's projections on the atoms.

| Spin | Band | Level (eV) | Filling | Atoms spanned | Largest shares |
|---|---|---|---|---|---|
| up | 371 | 0.09 | 1.00 | 2.9 | Xe121 52%, Xe120 22%, Xe128 14% |
| up | 372 | 1.05 | 0.00 | 2.9 | O81 41%, Xe125 40%, Xe123 10% |
| down | 370 | 0.09 | 1.00 | 2.9 | Xe121 53%, Xe120 23%, Xe128 13% |
| down | 371 | 0.61 | 0.00 | 2.5 | O81 59%, Xe114 18%, Xe123 16% |
| down | 372 | 1.47 | 0.00 | 2.8 | O81 46%, Xe125 35%, Xe123 11% |

VASP's potentials at the atoms were these, in eV.

```
       1 -80.0914       2 -83.4401       3 -80.0557       4 -80.0196       5 -80.0354
       6 -80.0380       7 -80.0683       8 -80.0792       9 -80.0593      10 -83.4477
      11 -79.9823      12 -83.4889      13 -80.0085      14 -79.8186      15 -79.8482
      16 -79.8428      17 -79.8023      18 -79.8249      19 -79.8105      20 -83.4369
      21 -80.0965      22 -83.4310      23 -80.0444      24 -80.0115      25 -80.0238
      26 -80.0001      27 -80.0922      28 -80.0804      29 -80.0960      30 -83.4814
      31 -79.9723      32 -83.4561      33 -80.0280      34 -79.8567      35 -79.8254
      36 -79.8169      37 -79.8093      38 -79.7969      39 -79.8074      40 -83.4449
      41 -80.0771      42 -83.4481      43 -80.0934      44 -80.0803      45 -80.0623
      46 -80.0352      47 -80.0598      48 -80.0411      49 -80.0458      50 -83.4850
      51 -79.9938      52 -83.5041      53 -80.0366      54 -79.8493      55 -79.8318
      56 -79.8274      57 -79.8304      58 -79.8137      59 -79.7909      60 -83.4465
      61 -80.1294      62 -83.4396      63 -80.0180      64 -79.9995      65 -80.0079
      66 -80.0048      67 -80.0921      68 -80.0903      69 -80.0965      70 -83.5012
      71 -79.9789      72 -83.4917      73 -80.0297      74 -79.8178      75 -79.8466
      76 -79.8110      77 -79.8060      78 -79.7976      79 -79.8155      80 -83.4484
      81 -82.0433      82 -83.1050      83 -83.0418      84 -82.8962      85 -82.9213
      86 -83.1271      87 -83.0607      88 -82.8901      89 -82.9254      90 -83.1122
      91 -83.0882      92 -82.9121      93 -82.9146      94 -83.1299      95 -83.0743
      96 -82.8869      97 -82.9401      98 -62.0164      99 -61.9851     100 -61.7920
     101 -61.8168     102 -62.0419     103 -61.9614     104 -61.7881     105 -61.8144
     106 -61.9988     107 -62.0040     108 -61.7921     109 -61.8219     110 -62.0451
     111 -61.9638     112 -61.7828     113 -61.8161     114   2.2571     115   3.2308
     116   3.2924     117   3.0667     118   3.4145     119   2.2358     120   4.1266
     121   4.1373     122   2.9756     123   1.8308     124   3.0915     125  -0.3326
     126   3.3320     127   3.1250     128   4.1271     129   4.1251
```

The point-charge model gives +0.282 eV for the images. Beyond 5.54 Å the 117 far atoms' potentials differ from the model's by −0.059 V, with a scatter of 0.117 V. So E_corr = 0.282 − (+1)(−0.059) = +0.341 eV.

E_defect − E_perfect = −1384.1161 − (−1383.3709) = −0.745 eV.

With the second sampling of k the same atoms gave this.

```
   1 F= -.13841330E+04 E0= -.13841330E+04  d E =-.130379E-26  mag=     1.0000
```

There the difference is −1384.1329 − (−1383.3874) = −0.746 eV. The error bar is √(0.000² + 0.117² + 0.006²), which is rounded to 0.12 eV.

Against the pure elements, with E_F = 0, E_f = −0.745 + (0.341) − (−5.676) + (+1)(−2.857) = 2.41 ± 0.12 eV. It becomes 2.41 − (0.02) = 2.39 eV when As-rich and 2.41 − (0.02) = 2.39 eV when As-poor.

##### Charge 0

VASP printed this energy after each step of the relaxation, in eV, and then these last iterations.

```
   1 F= -.13857378E+04 E0= -.13857378E+04  d E =-.202575E-12  mag=     0.0014
   1 F= -.13856548E+04 E0= -.13856548E+04  d E =-.138565E+04  mag=    -0.0032
   2 F= -.13858363E+04 E0= -.13858363E+04  d E =-.138584E+04  mag=     0.0154
   3 F= -.13858886E+04 E0= -.13858886E+04  d E =-.138589E+04  mag=    -0.0009
   4 F= -.13859192E+04 E0= -.13859192E+04  d E =-.138592E+04  mag=     0.0008
   5 F= -.13859337E+04 E0= -.13859337E+04  d E =-.138593E+04  mag=    -0.0003
   6 F= -.13859514E+04 E0= -.13859514E+04  d E =-.138595E+04  mag=    -0.0006
   7 F= -.13859499E+04 E0= -.13859499E+04  d E =-.138595E+04  mag=    -0.0005
   8 F= -.13859624E+04 E0= -.13859624E+04  d E =-.138596E+04  mag=    -0.0009
   9 F= -.13859602E+04 E0= -.13859602E+04  d E =-.138596E+04  mag=     0.0013
  10 F= -.13859776E+04 E0= -.13859776E+04  d E =-.138598E+04  mag=     0.0004
  11 F= -.13859779E+04 E0= -.13859779E+04  d E =-.138598E+04  mag=     0.0004
  12 F= -.13859842E+04 E0= -.13859842E+04  d E =-.138598E+04  mag=     0.0003
  13 F= -.13859934E+04 E0= -.13859934E+04  d E =-.138599E+04  mag=     0.0000
  14 F= -.13859762E+04 E0= -.13859762E+04  d E =-.138598E+04  mag=    -0.0005
  15 F= -.13860049E+04 E0= -.13860049E+04  d E =-.138600E+04  mag=    -0.0001
  16 F= -.13859814E+04 E0= -.13859814E+04  d E =-.138598E+04  mag=    -0.0001
  17 F= -.13860161E+04 E0= -.13860161E+04  d E =-.138602E+04  mag=     0.0003
  18 F= -.13860158E+04 E0= -.13860158E+04  d E =-.138602E+04  mag=    -0.0003
  19 F= -.13859551E+04 E0= -.13859551E+04  d E =-.138596E+04  mag=    -0.0004
  20 F= -.13860431E+04 E0= -.13860431E+04  d E =-.138604E+04  mag=    -0.0003
  21 F= -.13860098E+04 E0= -.13860098E+04  d E =-.138601E+04  mag=    -0.0000
  22 F= -.13860442E+04 E0= -.13860442E+04  d E =-.138604E+04  mag=    -0.0001
  23 F= -.13860508E+04 E0= -.13860508E+04  d E =-.138605E+04  mag=    -0.0000
  24 F= -.13860280E+04 E0= -.13860280E+04  d E =-.138603E+04  mag=    -0.0396
  25 F= -.13860631E+04 E0= -.13860631E+04  d E =-.138606E+04  mag=    -0.0241
  26 F= -.13860633E+04 E0= -.13860633E+04  d E =-.138606E+04  mag=     0.0019
  27 F= -.13860756E+04 E0= -.13860756E+04  d E =-.138608E+04  mag=    -0.0000
  28 F= -.13860567E+04 E0= -.13860567E+04  d E =-.138606E+04  mag=    -0.0020
  29 F= -.13860665E+04 E0= -.13860665E+04  d E =-.138607E+04  mag=    -0.0018
  30 F= -.13860278E+04 E0= -.13860278E+04  d E =-.138603E+04  mag=     0.0002
  31 F= -.13860808E+04 E0= -.13860808E+04  d E =-.138608E+04  mag=    -0.0020
  32 F= -.13860810E+04 E0= -.13860810E+04  d E =-.138608E+04  mag=    -0.0010
  33 F= -.13860843E+04 E0= -.13860843E+04  d E =-.138608E+04  mag=     0.0006
  34 F= -.13860878E+04 E0= -.13860878E+04  d E =-.138609E+04  mag=    -0.0007
  35 F= -.13860916E+04 E0= -.13860916E+04  d E =-.138609E+04  mag=    -0.0003
  36 F= -.13860953E+04 E0= -.13860953E+04  d E =-.138610E+04  mag=     0.0009
  37 F= -.13861057E+04 E0= -.13861057E+04  d E =-.138611E+04  mag=     0.0006
  38 F= -.13860950E+04 E0= -.13860950E+04  d E =-.138609E+04  mag=    -0.0000
  39 F= -.13861046E+04 E0= -.13861046E+04  d E =-.138610E+04  mag=     0.0003
  40 F= -.13861118E+04 E0= -.13861118E+04  d E =-.138611E+04  mag=     0.0004
  41 F= -.13861113E+04 E0= -.13861113E+04  d E =-.138611E+04  mag=     0.0002
  42 F= -.13861072E+04 E0= -.13861072E+04  d E =-.138611E+04  mag=     0.0009
  43 F= -.13861131E+04 E0= -.13861131E+04  d E =-.138611E+04  mag=     0.0007
  44 F= -.13861125E+04 E0= -.13861125E+04  d E =-.138611E+04  mag=     0.0015
  45 F= -.13861255E+04 E0= -.13861255E+04  d E =-.138613E+04  mag=     0.0002
  46 F= -.13861160E+04 E0= -.13861160E+04  d E =-.138612E+04  mag=     0.0002
  47 F= -.13861352E+04 E0= -.13861352E+04  d E =-.138614E+04  mag=     0.0001
  48 F= -.13861242E+04 E0= -.13861242E+04  d E =-.138612E+04  mag=    -0.0000
  49 F= -.13861368E+04 E0= -.13861368E+04  d E =-.138614E+04  mag=     0.0003
  50 F= -.13861196E+04 E0= -.13861196E+04  d E =-.138612E+04  mag=     0.0000
  51 F= -.13861461E+04 E0= -.13861461E+04  d E =-.138615E+04  mag=    -0.0002
   1 F= -.13861461E+04 E0= -.13861461E+04  d E =-.949745E-15  mag=     0.0000
   1 F= -.13866824E+04 E0= -.13866824E+04  d E =-.234253E-29  mag=     2.0000
   1 F= -.13866703E+04 E0= -.13866703E+04  d E =-.138667E+04  mag=     2.0000
   2 F= -.13866692E+04 E0= -.13866692E+04  d E =-.138667E+04  mag=     2.0000
   3 F= -.13866704E+04 E0= -.13866704E+04  d E =-.138667E+04  mag=     2.0000
   4 F= -.13866792E+04 E0= -.13866792E+04  d E =-.138668E+04  mag=     2.0000
   5 F= -.13866858E+04 E0= -.13866858E+04  d E =-.138669E+04  mag=     2.0000
   6 F= -.13866882E+04 E0= -.13866882E+04  d E =-.138669E+04  mag=     2.0000
   7 F= -.13866932E+04 E0= -.13866932E+04  d E =-.138669E+04  mag=     2.0000
   8 F= -.13866925E+04 E0= -.13866925E+04  d E =-.138669E+04  mag=     2.0000
   9 F= -.13866897E+04 E0= -.13866897E+04  d E =-.138669E+04  mag=     2.0000
  10 F= -.13866947E+04 E0= -.13866947E+04  d E =-.138669E+04  mag=     2.0000
  11 F= -.13866774E+04 E0= -.13866774E+04  d E =-.138668E+04  mag=     2.0000
  12 F= -.13866850E+04 E0= -.13866850E+04  d E =-.138668E+04  mag=     2.0000
  13 F= -.13866917E+04 E0= -.13866917E+04  d E =-.138669E+04  mag=     2.0000
  14 F= -.13866475E+04 E0= -.13866475E+04  d E =-.138665E+04  mag=     2.0000
   1 F= -.13866915E+04 E0= -.13866915E+04  d E =-.315307E-26  mag=     2.0030

       N       E                     dE             d eps       ncg     rms          rms(c)
...
DAV:  15    -0.138669496897E+04    0.44425E-04   -0.13681E-02  2496   0.262E-01    0.211E-01
DAV:  16    -0.138669315394E+04    0.18150E-02   -0.46722E-03  1936   0.216E-01    0.151E-01
DAV:  17    -0.138669139100E+04    0.17629E-02   -0.53696E-03  1944   0.226E-01    0.102E-01
DAV:  18    -0.138669189212E+04   -0.50112E-03   -0.51765E-03  1976   0.169E-01    0.673E-02
DAV:  19    -0.138669147996E+04    0.41216E-03   -0.14686E-03  1520   0.167E-01    0.462E-02
DAV:  20    -0.138669145796E+04    0.22001E-04   -0.18825E-03  1424   0.128E-01
   1 F= -.13866915E+04 E0= -.13866915E+04  d E =-.315307E-26  mag=     2.0030

  free  energy   TOTEN  =     -1386.69145796 eV
  energy  without entropy=    -1386.69145796  energy(sigma->0) =    -1386.69145796
```

It has 2 holes more than the nominal charges would give. It started from PET-MAD's structure, with the bonds round one or two ions bent to hold the extra charge, slightly shaken. In 69 steps F fell by 0.95 eV, E0 ended at −1386.6915 eV, and the largest force ended at 0.147 eV/Å. The cell's moment is 2.00 μB, against 0.00 without the defect. The last 16 of those steps, a run of their own, and the second sampling of k took 115 min of wall time on 16 CPU cores.

Its atoms are O 1 to 81, Al 82 to 97, As 98 to 113 and Xe 114 to 129. These are the relaxed atoms nearest to the defect, and any others that moved far, with the moments that VASP found in their spheres.

| Atom | From the defect (Å) | Offset x, y, z (Å) | Moved (Å) | Moment (μB) |
|---|---|---|---|---|
| O81 (the defect's) | 0.00 | 0.00 0.00 0.00 |  | 1.48 |
| Al87 | 2.53 | 0.01 0.01 −2.53 | 0.12 | 0.00 |
| O64 | 2.65 | 1.49 −0.77 −2.06 | 0.09 | 0.01 |
| O25 | 2.66 | −1.40 −0.89 −2.08 | 0.11 | 0.01 |
| O46 | 2.66 | −0.05 1.68 −2.06 | 0.08 | 0.01 |
| Xe123 | 3.07 | −2.66 1.48 0.43 | 0.20 | 0.05 |
| Xe118 | 3.12 | 0.00 −3.09 0.44 | 0.15 | 0.05 |
| Xe115 | 3.17 | 2.72 1.56 0.46 | 0.18 | 0.04 |
| As103 | 4.17 | −2.79 −1.61 −2.65 | 0.05 | 0.00 |
| As111 | 4.18 | 2.81 −1.60 −2.64 | 0.05 | 0.00 |
| As107 | 4.18 | 0.01 3.24 −2.65 | 0.03 | 0.00 |
| O31 | 4.31 | 0.01 0.01 −4.31 | 0.08 | 0.00 |
| Xe125 | 4.48 | −0.03 2.94 3.38 | 0.25 | 0.00 |
| Xe122 | 4.49 | 2.60 −1.43 3.37 | 0.18 | 0.00 |

VASP's levels round the last filled one were these, in eV.

```
 spin component 1
 k-point     1 :       0.1880    0.1870    0.5000
  band No.  band energies     occupation
    367      -2.9625      1.00000
    368      -2.9382      1.00000
    369      -2.9213      1.00000
    370      -2.9075      1.00000
    371      -2.8976      1.00000
    372      -2.8822      1.00000
    373      -0.5921      0.00000
    374      -0.5841      0.00000
    375      -0.5790      0.00000
    376      -0.5717      0.00000
    377      -0.5304      0.00000
    378      -0.5169      0.00000
 spin component 2
 k-point     1 :       0.1880    0.1870    0.5000
  band No.  band energies     occupation
    365      -2.9357      1.00000
    366      -2.9198      1.00000
    367      -2.9056      1.00000
    368      -2.8974      1.00000
    369      -2.8853      1.00000
    370      -2.5894      1.00000
    371      -0.5901      0.00000
    372      -0.5844      0.00000
    373      -0.5669      0.00000
    374      -0.5631      0.00000
    375      -0.5231      0.00000
    376      -0.5144      0.00000
```

The mean potential at the atoms differs from the perfect cell's so that −0.053 eV is added to each, and the perfect cell's highest filled level, −2.853 eV, is taken away. The shares are from VASP's projections on the atoms.

| Spin | Band | Level (eV) | Filling | Atoms spanned | Largest shares |
|---|---|---|---|---|---|
| up | 372 | −0.08 | 1.00 | 7.2 | Xe122 24%, Xe119 18%, Xe125 16% |
| up | 373 | 2.21 | 0.00 | 4.2 | O70 26%, O52 26%, O12 23% |
| down | 370 | 0.21 | 1.00 | 2.1 | O81 68%, Xe118 5%, Xe123 5% |
| down | 371 | 2.21 | 0.00 | 2.9 | O32 41%, O10 40%, O72 8% |

E_defect − E_perfect = −1386.6915 − (−1383.3709) = −3.321 eV.

With the second sampling of k the same atoms gave this.

```
   1 F= -.13867089E+04 E0= -.13867089E+04  d E =-.145367E-13  mag=     2.0000
```

There the difference is −1386.7089 − (−1383.3874) = −3.322 eV. The error bar is √(0.001² + 0.009²), which is rounded to 0.01 eV.

Against the pure elements, with E_F = 0, E_f = −3.321 − (−5.676) = 2.36 ± 0.01 eV. It becomes 2.36 − (0.02) = 2.33 eV when As-rich and 2.36 − (0.02) = 2.33 eV when As-poor.

##### Charge 0, another start, from the atoms of charge +1

VASP printed this energy after each step of the relaxation, in eV, and then these last iterations.

```
   1 F= -.13853241E+04 E0= -.13853240E+04  d E =-.124284E-03  mag=     0.2095
   1 F= -.13837906E+04 E0= -.13837836E+04  d E =-.138379E+04  mag=     0.3712
   2 F= -.13855636E+04 E0= -.13855634E+04  d E =-.138556E+04  mag=     0.0100
   3 F= -.13854106E+04 E0= -.13854104E+04  d E =-.138541E+04  mag=    -0.0026
   4 F= -.13857583E+04 E0= -.13857582E+04  d E =-.138576E+04  mag=     0.0015
   5 F= -.13857924E+04 E0= -.13857921E+04  d E =-.138579E+04  mag=     0.0115
   6 F= -.13858055E+04 E0= -.13858055E+04  d E =-.138581E+04  mag=     0.0001
   7 F= -.13858445E+04 E0= -.13858445E+04  d E =-.138584E+04  mag=    -0.0000
   8 F= -.13858512E+04 E0= -.13858511E+04  d E =-.138585E+04  mag=     0.0029
   9 F= -.13858585E+04 E0= -.13858584E+04  d E =-.138586E+04  mag=     0.0028
  10 F= -.13858665E+04 E0= -.13858665E+04  d E =-.138587E+04  mag=     0.0001
  11 F= -.13858729E+04 E0= -.13858729E+04  d E =-.138587E+04  mag=    -0.0002
  12 F= -.13856123E+04 E0= -.13856123E+04  d E =-.138561E+04  mag=     0.0000
  13 F= -.13858662E+04 E0= -.13858662E+04  d E =-.138587E+04  mag=     0.0000
  14 F= -.13858667E+04 E0= -.13858667E+04  d E =-.138587E+04  mag=     0.0000
  15 F= -.13858741E+04 E0= -.13858740E+04  d E =-.138587E+04  mag=     0.0001
  16 F= -.13858581E+04 E0= -.13858580E+04  d E =-.138586E+04  mag=     0.0004
   1 F= -.13858588E+04 E0= -.13858588E+04  d E =-.292654E-04  mag=     0.0002
   1 F= -.13858744E+04 E0= -.13858743E+04  d E =-.467118E-04  mag=     0.0002

       N       E                     dE             d eps       ncg     rms          rms(c)
DAV:   1    -0.138587432011E+04   -0.13859E+04   -0.10124E-03   840   0.895E-02    0.341E-02
DAV:   2    -0.138587434717E+04   -0.27056E-04   -0.30685E-04   816   0.122E-01    0.348E-02
DAV:   3    -0.138587436666E+04   -0.19497E-04   -0.21004E-04   816   0.573E-02
   1 F= -.13858744E+04 E0= -.13858743E+04  d E =-.467118E-04  mag=     0.0002

  free  energy   TOTEN  =     -1385.87436666 eV
  energy  without entropy=    -1385.87431995  energy(sigma->0) =    -1385.87434331
```

It has 2 holes more than the nominal charges would give. It started from an earlier relaxed structure of charge +1, whose atoms had ended in other places. In 19 steps F fell by 0.55 eV, E0 ended at −1385.8743 eV, and the largest force ended at 0.141 eV/Å. The cell's moment is 0.00 μB, against 0.00 without the defect. The relaxation and the second sampling of k took 416 min of wall time on 16 CPU cores.

Its atoms are O 1 to 81, Al 82 to 97, As 98 to 113 and Xe 114 to 129. These are the relaxed atoms nearest to the defect, and any others that moved far, with the moments that VASP found in their spheres.

| Atom | From the defect (Å) | Offset x, y, z (Å) | Moved (Å) | Moment (μB) |
|---|---|---|---|---|
| O81 (the defect's) | 0.00 | 0.00 0.00 0.00 |  | 0.00 |
| Xe125 | 2.03 | 1.35 0.00 1.51 | 1.69 | 0.00 |
| Xe123 | 2.68 | −1.73 0.02 −2.05 | 0.16 | 0.00 |
| Xe114 | 3.67 | −1.80 −3.03 1.03 | 0.20 | 0.00 |
| Xe115 | 4.26 | 3.84 0.08 −1.84 | 0.08 | 0.00 |
| Xe127 | 4.41 | −1.92 0.11 3.97 | 0.35 | 0.00 |
| O46 | 4.60 | 1.13 0.03 −4.46 | 0.03 | 0.01 |
| Xe117 | 4.64 | −4.26 1.65 0.84 | 0.24 | 0.00 |
| O44 | 5.08 | −0.18 2.41 −4.46 | 0.06 | 0.00 |
| Xe126 | 5.08 | 1.14 4.58 −1.89 | 0.20 | 0.00 |
| O25 | 5.09 | −0.24 −2.44 −4.46 | 0.08 | 0.00 |
| Xe118 | 5.18 | 1.16 −4.69 −1.86 | 0.09 | 0.00 |
| Xe122 | 5.37 | 4.09 −3.33 1.02 | 0.29 | 0.00 |
| As107 | 5.41 | 1.16 1.60 −5.04 | 0.03 | 0.00 |
| Xe124 | 5.59 | 1.22 4.13 3.56 | 0.70 | 0.00 |
| Xe119 | 5.80 | 4.26 0.10 3.94 | 0.39 | 0.00 |

VASP's levels round the last filled one were these, in eV.

```
 spin component 1
 k-point     1 :       0.1880    0.1870    0.5000
  band No.  band energies     occupation
    366      -2.7702      1.00000
    367      -2.7448      1.00000
    368      -2.7150      1.00000
    369      -2.5422      1.00000
    370      -0.8176      1.00000
    371      -0.8019      0.99975
    372      -0.7045      0.00033
    373      -0.6963      0.00003
    374      -0.6877      0.00000
    375      -0.6820      0.00000
    376      -0.5229      0.00000
    377      -0.5131      0.00000
 spin component 2
 k-point     1 :       0.1880    0.1870    0.5000
  band No.  band energies     occupation
    366      -2.7703      1.00000
    367      -2.7443      1.00000
    368      -2.7148      1.00000
    369      -2.5419      1.00000
    370      -0.8183      1.00000
    371      -0.8032      0.99982
    372      -0.6987      0.00007
    373      -0.6914      0.00001
    374      -0.6737      0.00000
    375      -0.6664      0.00000
    376      -0.5220      0.00000
    377      -0.5157      0.00000
```

The mean potential at the atoms differs from the perfect cell's so that −0.001 eV is added to each, and the perfect cell's highest filled level, −2.853 eV, is taken away. The shares are from VASP's projections on the atoms.

| Spin | Band | Level (eV) | Filling | Atoms spanned | Largest shares |
|---|---|---|---|---|---|
| up | 367 | 0.11 | 1.00 | 3.4 | Xe123 39%, Xe114 37%, Xe126 6% |
| up | 368 | 0.14 | 1.00 | 2.8 | Xe123 47%, Xe117 36%, Xe116 4% |
| up | 369 | 0.31 | 1.00 | 2 | Xe123 68%, Xe125 12%, Xe114 7% |
| up | 370 | 2.03 | 1.00 | 1.3 | O81 86%, Xe125 11% |
| up | 371 | 2.05 | 1.00 | 1.3 | O81 86%, Xe125 10% |
| up | 372 | 2.15 | 0.00 | 3.8 | O52 32%, O70 32%, O12 17% |
| down | 367 | 0.11 | 1.00 | 3.3 | Xe123 39%, Xe114 37%, Xe126 5% |
| down | 368 | 0.14 | 1.00 | 2.8 | Xe123 47%, Xe117 36%, Xe116 4% |
| down | 369 | 0.31 | 1.00 | 2.1 | Xe123 68%, Xe125 12%, Xe114 7% |
| down | 370 | 2.03 | 1.00 | 1.3 | O81 86%, Xe125 11% |
| down | 371 | 2.05 | 1.00 | 1.3 | O81 86%, Xe125 11% |
| down | 372 | 2.15 | 0.00 | 2.6 | O32 43%, O10 43%, O72 5% |

E_defect − E_perfect = −1385.8743 − (−1383.3709) = −2.503 eV.

With the second sampling of k the same atoms gave this.

```
   1 F= -.13858911E+04 E0= -.13858911E+04  d E =-.610420E-04  mag=     0.0000
```

There the difference is −1385.8911 − (−1383.3874) = −2.504 eV. The error bar is √(0.000² + 0.006²), which is rounded to 0.01 eV.

Against the pure elements, with E_F = 0, E_f = −2.503 − (−5.676) = 3.17 ± 0.01 eV. It becomes 3.17 − (0.02) = 3.15 eV when As-rich and 3.17 − (0.02) = 3.15 eV when As-poor. The first start shown for this charge has a formation energy lower by 0.817 eV, and that one counts.

##### Its transition levels

Of these states, that at 0 is lowest for every Fermi level in the gap. This leaves out charges −2 and −1, for which no run reached a usable energy, and which could add a level.

### Self-trapping

A carrier can trap itself in the perfect crystal, if the ions' relaxation pays for its confinement. To test that, it's added to the perfect supercell and started on one ion of the kind that makes up its band's edge, which needn't be the best site.

The hole's cell gave no usable energy, so it isn't known whether it traps itself, and it's taken as free below.

The electron's cell gave no usable energy, so it isn't known whether it traps itself, and it's taken as free below.

### All the formation energies

| Defect | Charge | As-rich (eV) | As-poor (eV) | Error bar (eV) |
|---|---|---|---|---|
| Al vacancy | 0 | 5.49 | 5.82 | 0.02 |
| Al vacancy | −1 | 6.38 | 6.70 | 0.31 |
| Al interstitial | +2 | 8.01 | 7.69 | 1.00 |
| Al interstitial | +1 | 8.09 | 7.77 | 0.30 |
| Al-on-As antisite | 0 | 4.56 | 3.91 | 0.01 |
| Al-on-As antisite | −1 | 5.77 | 5.13 | 0.30 |
| Al-on-Xe antisite | +1 | 8.13 | 7.81 | 0.33 |
| As-on-Al antisite | +1 | 1.95 | 2.59 | 0.30 |
| As-on-Al antisite | 0 | 2.42 | 3.06 | 0.02 |
| Xe vacancy | 0 | 0.25 | 0.25 | 0.01 |
| Xe interstitial | 0 | 0.09 | 0.09 | 0.01 |
| Xe-on-Al antisite | 0 | 4.44 | 4.76 | 0.01 |
| Xe-on-As antisite | 0 | 8.27 | 7.95 | 0.01 |
| O interstitial | +1 | 2.39 | 2.39 | 0.12 |
| O interstitial | 0 | 2.33 | 2.33 | 0.01 |

These are for a Fermi level at the valence band's top, and each grows by its charge times the Fermi level.

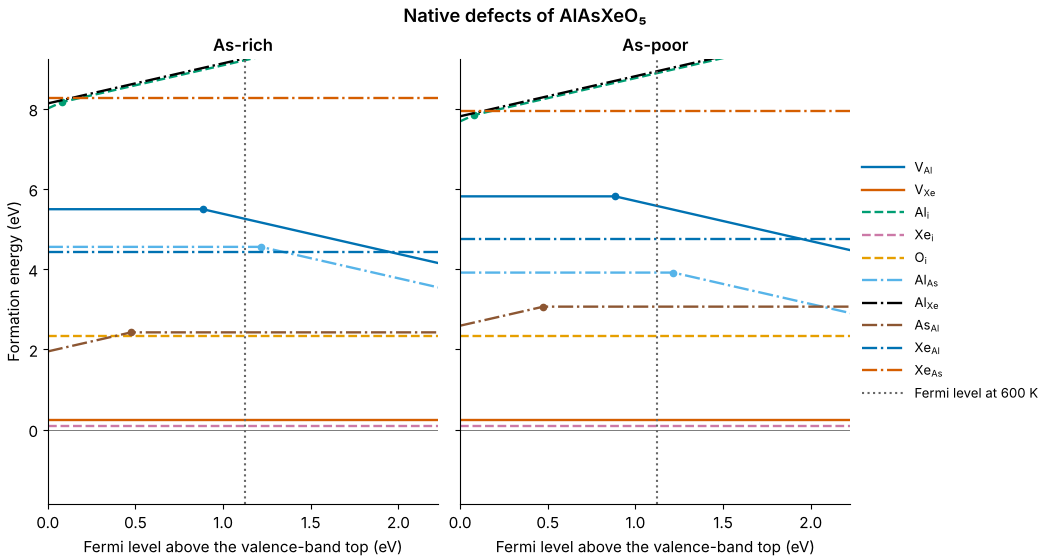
Each defect's formation energy against the Fermi level, in the lowest of the charge states that gave an energy, under As-rich and As-poor conditions. A line's slope is the charge, and a dot is a transition level. Vacancies (V) are solid, interstitials (i) dashed and antisites dash-dotted. The dotted line is the Fermi level at which the undoped crystal is neutral at 600 K. Lines above 9.2 eV or below −1.8 eV are cut off.

| Defect | Transition levels (eV above the valence band's top) |
|---|---|
| Al vacancy | (0/−1) at 0.88 ± 0.31 (no energy for charge −3 and −2) |
| Al interstitial | (+2/+1) at 0.08 ± 1.04 |
| Al-on-As antisite | (0/−1) at 1.22 ± 0.30 (no energy for charge −2) |
| Al-on-Xe antisite | only +1 is known (no energy for charge 0) |
| As-on-Al antisite | (+1/0) at 0.48 ± 0.29 (at +1 the electron is on a host Xe 12.5 Å away) (no energy for charge +2 and −1) |
| Xe vacancy | only 0 is known (no energy for charge −2 and −1) |
| Xe interstitial | only 0 is known (no energy for charge +1 and −1) |
| Xe-on-Al antisite | only 0 is known (no energy for charge −1) |
| Xe-on-As antisite | only 0 is known (no energy for charge −3, −2 and −1) |
| O interstitial | 0 throughout, of the charges tried (no energy for charge −2 and −1) |

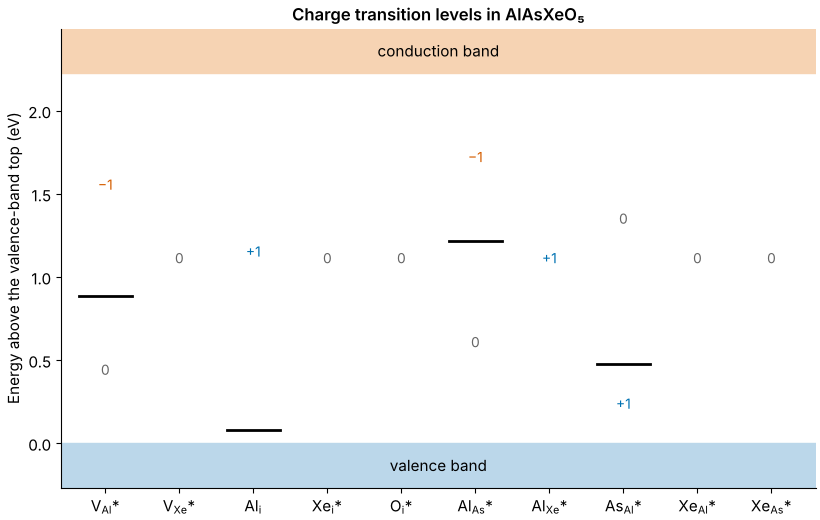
Each defect's transition levels in the gap, as black bars, with the charge that it takes for a Fermi level between them. Only some charges were tried, so a level can be missing, most of all for a dear defect. A defect without a bar keeps one of those charges across the gap, and a range too narrow for a label has none. A star marks one for which some charge gave no energy, so that its levels may be incomplete or misplaced. No error bars are drawn, though for 1 of these levels they exceed 1 eV.

### Disorder that keeps the composition

A set of defects that changes neither the composition nor the charge has an energy that depends on no chemical potential or band edge. Its members are far apart, and take the cheapest of their calculated charges that cancel, one for each kind. Where a charge gave no energy, that can force unlikely ones, and the sum is only an upper bound. In its error bar their changes with k add with their signs.

| Set | Defects | Their E_f against the pure elements (eV) | Sum (eV) | For each defect (eV) |
|---|---|---|---|---|
| Xe Frenkel pair | Xe vacancy at 0, Xe interstitial at 0 | (0.23) + (0.12) | 0.34 ± 0.02 | 0.17 |
| Al–As exchange | Al-on-As antisite at 0, As-on-Al antisite at 0 | (0.18) + (6.80) | 6.98 ± 0.02 | 3.49 |
| Al Frenkel pair | Al vacancy at −1, Al interstitial at +1 | (15.29) + (−0.82) | 14.46 ± 0.43 | 7.23 |

### Equilibrium

A charge state's concentration is its sites per cm³ times exp(−E_f/kT), held below the number of sites, which a defect's charges share, and the Fermi level is where all charges cancel. Different defects don't compete for a site. Only the chosen site and its equivalents are counted. The entropy of vibrations and of spins is left out, as are clusters of defects. Free carriers follow Boltzmann's statistics in one parabolic valley, whose mass comes from the curvatures along x, y and z at the band's very edge. Those are taken from the calculation that relaxed the crystal. In a band this undercounts the states, and so the carriers, if there are several valleys, other bands near the edge, or a heavy direction between the axes. For holes the inverse masses along x, y and z are 0.112, 0.058 and 0.003, of which any under 0.02 in size counts as that, so the mass is (3² × 8.93 × 17.24 × 50.00)^(1/3) = 41.07, where the first factor is the edge's degeneracy. For electrons the inverse masses along x, y and z are 0.073, 0.105 and −0.005, of which any under 0.02 in size counts as that, so the mass is (2² × 13.70 × 9.52 × 50.00)^(1/3) = 29.66, where the first factor is the edge's degeneracy. A band then offers 2(2πmkT/h²)^(3/2) states, which at 600 K is 1.9×10²² cm⁻³ for holes and 1.1×10²² cm⁻³ for electrons. The temperatures are chosen to show the trend, and aren't a recipe for growth. The crystal may not survive the higher ones.

#### As-rich

|  | 450 K | 600 K | 750 K | 900 K | E_f at 600 K (eV) |
|---|---|---|---|---|---|
| Fermi level (eV) | 1.12 | 1.13 | 1.13 | 1.13 |  |
| Xe interstitial at 0 (cm⁻³) | 6.3×10¹⁹ | 1.1×10²⁰ | 1.4×10²⁰ | 1.7×10²⁰ | 0.09 |
| Xe vacancy at 0 (cm⁻³) | 1.2×10¹⁸ | 6.0×10¹⁸ | 1.5×10¹⁹ | 2.9×10¹⁹ | 0.25 |
| O interstitial at 0 (cm⁻³) | under 1 | 2.0×10¹ | 1.6×10⁵ | 6.6×10⁷ | 2.33 |
| As-on-Al antisite at 0 (cm⁻³) | under 1 | 3.3×10⁰ | 3.9×10⁴ | 2.0×10⁷ | 2.42 |
| Free holes (cm⁻³) | 3.2×10⁹ | 6.5×10¹² | 6.8×10¹⁴ | 1.6×10¹⁶ |  |
| Free electrons (cm⁻³) | 3.2×10⁹ | 6.5×10¹² | 6.8×10¹⁴ | 1.6×10¹⁶ |  |
| Fermi level after cooling to 300 K (eV) | 1.12 | 1.12 | 1.12 | 1.12 |  |
| Free holes after cooling (cm⁻³) | 1.0×10³ | 1.0×10³ | 1.0×10³ | 1.0×10³ |  |
| Free electrons after cooling (cm⁻³) | 1.0×10³ | 1.0×10³ | 1.0×10³ | 1.0×10³ |  |

The neutrality was solved again 300 times, with each formation energy drawn independently from its error bar. The middle 68% of those put the Fermi level at 600 K at 1.13 eV and the Xe interstitial at 0 at 9.3×10¹⁹ to 1.3×10²⁰ cm⁻³, and after cooling gave 1.0×10³ free holes and 1.0×10³ free electrons per cm³.

When As-rich, the Xe interstitial at 0 fills 14% of the sites equivalent to its own at 600 K, which is beyond the dilute limit, so the figures only show that such disorder is easy.

#### As-poor

|  | 450 K | 600 K | 750 K | 900 K | E_f at 600 K (eV) |
|---|---|---|---|---|---|
| Fermi level (eV) | 1.12 | 1.13 | 1.13 | 1.13 |  |
| Xe interstitial at 0 (cm⁻³) | 6.3×10¹⁹ | 1.1×10²⁰ | 1.4×10²⁰ | 1.7×10²⁰ | 0.09 |
| Xe vacancy at 0 (cm⁻³) | 1.2×10¹⁸ | 6.0×10¹⁸ | 1.5×10¹⁹ | 2.9×10¹⁹ | 0.25 |
| O interstitial at 0 (cm⁻³) | under 1 | 2.0×10¹ | 1.6×10⁵ | 6.6×10⁷ | 2.33 |
| Free holes (cm⁻³) | 3.2×10⁹ | 6.5×10¹² | 6.8×10¹⁴ | 1.6×10¹⁶ |  |
| Free electrons (cm⁻³) | 3.2×10⁹ | 6.5×10¹² | 6.8×10¹⁴ | 1.6×10¹⁶ |  |
| Fermi level after cooling to 300 K (eV) | 1.12 | 1.12 | 1.12 | 1.12 |  |
| Free holes after cooling (cm⁻³) | 1.0×10³ | 1.0×10³ | 1.0×10³ | 1.1×10³ |  |
| Free electrons after cooling (cm⁻³) | 1.0×10³ | 1.0×10³ | 1.0×10³ | 9.8×10² |  |

The neutrality was solved again 300 times, with each formation energy drawn independently from its error bar. The middle 68% of those put the Fermi level at 600 K at 1.13 eV and the Xe interstitial at 0 at 9.3×10¹⁹ to 1.3×10²⁰ cm⁻³, and after cooling gave 1.0×10³ free holes and 1.0×10³ free electrons per cm³.

When As-poor, the Xe interstitial at 0 fills 14% of the sites equivalent to its own at 600 K, which is beyond the dilute limit, so the figures only show that such disorder is easy.

In cooling, each kind of defect keeps the number that it had when hot, and only its charge changes.

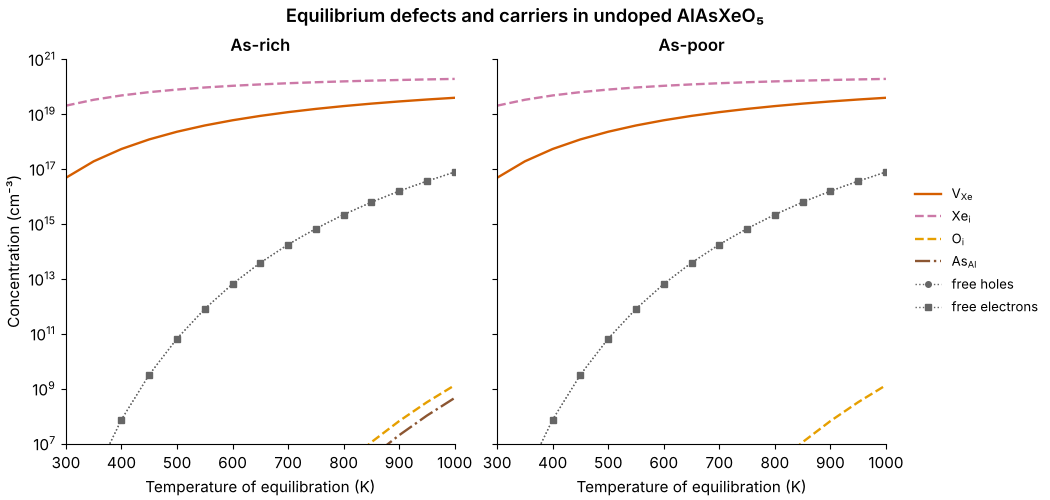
The concentrations of defects, summed over their charge states, and of carriers, if the crystal reaches equilibrium at each temperature. The formation energies and chemical potentials are those at 0 K. Two defects that compensate each other have nearly the same curve, so one can hide the other. What stays below the axis is left out.

### Limits on doping

Doping moves the Fermi level towards a band, which makes the defects of opposite sign cheaper, and it stops where one of them costs nothing. Each limit is taken at the point of the chemical potentials' region that favours it most, which a linear programme finds, and which can lie between corners. For p-type doping that is Δμ = −8.59 eV for Al, −4.85 eV for As, 0.02 eV for Xe and 0.02 eV for O. For n-type doping that is Δμ = −8.91 eV for Al, −4.53 eV for As, 0.02 eV for Xe and 0.02 eV for O. No native donor forbids p-type doping under the best conditions: the first, the O interstitial at +1, would cost nothing only with the Fermi level 2.39 eV inside the band. No native acceptor forbids n-type doping under the best conditions: the first, the Al-on-As antisite at −1, would cost nothing only with the Fermi level 3.55 eV inside the band. This says nothing of whether a suitable dopant exists.

### Limits

The supercell has 128 atoms, and no larger one was tried. Each kind was calculated on one site, from one start for each charge, except for the few that were started again, where the lowest corrected formation energy counts. Clusters and impurities are left out, so the commonest defect is only that among defects of single atoms. The crystal has covalent As–O and O–O bonds, so a defect of a whole bonded group, which wasn't tried, could be cheaper. The diagrams, the sets and the equilibrium lack the Al vacancy at −3, Al vacancy at −2, Al-on-As antisite at −2, Al-on-Xe antisite at 0, As vacancy at −5, As vacancy at −4, As vacancy at −3, As vacancy at −2, As interstitial at +5, As interstitial at +3, As-on-Al antisite at +2, As-on-Al antisite at −1, As-on-Xe antisite at +2, As-on-Xe antisite at +1, As-on-Xe antisite at 0, Xe vacancy at −2, Xe vacancy at −1, Xe interstitial at +1, Xe interstitial at −1, Xe-on-Al antisite at −1, Xe-on-As antisite at −3, Xe-on-As antisite at −2, Xe-on-As antisite at −1, O vacancy at +1, O vacancy at 0, O interstitial at −2 and O interstitial at −1, for which no run reached a usable energy. In 14 of the states that count the energy had nearly stopped falling, but a force of over 0.1 eV/Å was left. The As vacancy, As interstitial, As-on-Xe antisite and O vacancy have no usable state. The error bars cover the k-points, the charge correction and the unfinished relaxation, and leave out the cell's size, the functional and any lower minimum that no start found. The gap of 2.23 eV is that of r²SCAN+rVV10, against 3.57 eV in HSE06, and the free carriers and doping limits depend on it. Charges beyond those listed weren't tried. Semilocal DFT tends to bind holes too weakly. The host is one of the relaxed structures that count as this polymorph. The ions' moments start with 4 O up and 4 O down in the cell of 64 atoms, an order taken from the study of its magnetism. No Hubbard term is added.

## Dopants and hydrogen in polymorph S16 of AlAsXeO₅

### The set-up

A dopant is useful if it takes a site as an ion of another charge, and leaves its spare electron or hole in a band. For each of the crystal's ions, the ion of one charge more or less that is nearest to it in tabulated radius, from a list of common dopants, was tried where one was near enough. The table has no radius for Xe at +2, so the mean over that element's other charges stood in, and its dopants may fit poorly. Hydrogen, which gets into most crystals, was put between the sites.

The supercell of 128 atoms, the settings of VASP's r²SCAN+rVV10, the formation energy and the crystal's chemical potentials are those of the native point defects. There the perfect cell's energy was −1383.3709 eV, and the band edges gave E_v = −2.857 eV and a gap of 2.23 eV.

The nominal charges, +3 for Al, +5 for As, +2 for Xe and −2 for O, balance the formula and choose the charges and dopants that are tried. They needn't be the ions' real ones. Here they aren't: there is free, neutral Xe, with no neighbour within 4.2 Å. So a count of extra electrons or holes, or the name of donor or acceptor, is only formal, and a defect's natural charge may be missing.

### The dopants' chemical potentials

Each dopant is as rich as it can be without forming its pure element, or one of a few of its binaries with the crystal's elements. Unlike the crystal's own competing phases, these keep their calculated energies. Its other compounds weren't calculated, and any that form first would raise its formation energy, so these values favour dissolving it. The transition levels don't depend on that. A substitute was tried ionised and neutral, and with one more carrier if the neutral one kept its first, since two carriers together can be cheaper than one.

VASP's last line for each pure dopant is this, with the cell that it's for.

```
Ge2     1 F= -.27570389E+02 E0= -.27570388E+02  d E =-.188582E-05
Si2     1 F= -.17405182E+02 E0= -.17405182E+02  d E =-.170225E-09
N8      1 F= -.71353963E+02 E0= -.71353963E+02  d E =-.110970E-37
F4      1 F= -.11426469E+02 E0= -.11426469E+02  d E =-.148604E-58
Mo1     1 F= -.25888894E+02 E0= -.25887240E+02  d E =-.330815E-02
Ga4     1 F= -.44131874E+02 E0= -.44129737E+02  d E =-.427402E-02
H2      1 F= -.68199768E+01 E0= -.68199768E+01  d E =-.303716E-40
```

So for each atom they have −13.7852 eV for Ge, −8.7026 eV for Si, −8.9192 eV for N, −2.8566 eV for F, −25.8872 eV for Mo, −11.0324 eV for Ga and −3.4100 eV for H.

For the binaries it printed these.

```
Ge2O4       1 F= -.61935988E+02 E0= -.61935988E+02  d E =-.250723E-17
Si3O6       1 F= -.88068474E+02 E0= -.88068474E+02  d E =-.595657E-55
Al2N2       1 F= -.38058537E+02 E0= -.38058537E+02  d E =-.353115E-15
Al2F6       1 F= -.61549853E+02 E0= -.61549853E+02  d E =-.320089E-23
As2F10      1 F= -.83668472E+02 E0= -.83668472E+02  d E =-.116581E-27
As4F12      1 F= -.12843375E+03 E0= -.12843375E+03  d E =-.393781E-25
F2Xe1       1 F= -.30726563E+02 E0= -.30726563E+02  d E =-.130084E-49
Xe4F12      1 F= -.13633445E+03 E0= -.13633445E+03  d E =-.156999E-28
Xe2F8       1 F= -.74906036E+02 E0= -.74906036E+02  d E =-.145613E-13
Mo2O6       1 F= -.10300440E+03 E0= -.10300440E+03  d E =-.410233E-11
Mo4O8       1 F= -.17544682E+03 E0= -.17544214E+03  d E =-.935848E-02
Ga4O6       1 F= -.99992751E+02 E0= -.99992751E+02  d E =-.271816E-30
Al2H6       1 F= -.34442624E+02 E0= -.34442624E+02  d E =-.440428E-35
H8O4        1 F= -.62948290E+02 E0= -.62948290E+02  d E =-.252771E-42
```

A binary D_m X_n with a formation energy ΔH from the pure elements allows at most Δμ(D) = (ΔH − n Δμ(X))/m.

| Binary | ΔH (eV for its formula) | Most Δμ of the dopant, As-rich (eV) | Most Δμ of the dopant, As-poor (eV) |
|---|---|---|---|
| GeO₂ | −5.83 | −5.88 | −5.88 |
| SiO₂ | −9.30 | −9.35 | −9.35 |
| AlN | −3.44 | 5.47 | 5.15 |
| AlF₃ | −15.54 | −2.21 | −2.32 |
| AsF₅ | −12.96 | −1.68 | −1.62 |
| AsF₃ | −8.94 | −1.47 | −1.36 |
| XeF₂ | −1.49 | −0.76 | −0.76 |
| XeF₃ | −1.99 | −0.67 | −0.67 |
| XeF₄ | −2.50 | −0.63 | −0.63 |
| MoO₃ | −8.59 | −8.66 | −8.66 |
| MoO₂ | −6.62 | −6.67 | −6.67 |
| Ga₂O₃ | −10.90 | −5.49 | −5.49 |
| AlH₃ | −0.32 | 2.86 | 2.76 |
| H₂O | −3.24 | −1.63 | −1.63 |

The lowest limit counts, and the pure element's is 0.

| Dopant | Δμ, As-rich (eV) | Δμ, As-poor (eV) |
|---|---|---|
| Ge | −5.88, by GeO₂ | −5.88, by GeO₂ |
| Si | −9.35, by SiO₂ | −9.35, by SiO₂ |
| N | 0.00, by N | 0.00, by N |
| F | −2.21, by AlF₃ | −2.32, by AlF₃ |
| Mo | −8.66, by MoO₃ | −8.66, by MoO₃ |
| Ga | −5.49, by Ga₂O₃ | −5.49, by Ga₂O₃ |
| H | −1.63, by H₂O | −1.63, by H₂O |

### Choosing each dopant's site

Each was first relaxed on every distinct site, neutral, in the potential PET-MAD, which returned these energies in eV. A star marks a relaxation that hadn't ended. An element's distinct sites are numbered, and so are the voids between the atoms, the widest first.

| Dopant | Sites |
|---|---|
| Ge-on-Al substitute | Al1 −786.904; Al2 −786.895; Al3 −786.978; Al4 −786.982; Al5 −786.904; Al6 −786.894; Al7 −786.980; Al8 −786.986 |
| Si-on-As substitute | As1 −794.021; As2 −793.982; As3 −794.157; As4 −794.117; As5 −794.020; As6 −793.985; As7 −794.158; As8 −794.117 |
| N-on-O substitute | O1 −789.018*; O2 −793.619; O3 −789.319*; O4 −789.314*; O5 −789.289*; O6 −789.279*; O7 −789.288*; O8 −793.618; O9 −788.994*; O10 −793.723; O11 −789.601*; O12 −789.242*; O13 −789.252*; O14 −789.257*; O15 −789.277*; O16 −793.723; O17 −789.047*; O18 −793.616; O19 −789.037*; O20 −789.303*; O21 −789.302*; O22 −789.269*; O23 −789.298*; O24 −793.614; O25 −789.601; O26 −793.723; O27 −789.589; O28 −789.220*; O29 −789.252*; O30 −789.299*; O31 −789.308*; O32 −793.548 |
| F-on-O substitute | O1 −786.848; O2 −786.488; O3 −786.836; O4 −786.868*; O5 −787.489*; O6 −787.469; O7 −787.490; O8 −786.446; O9 −786.921; O10 −786.475; O11 −786.930; O12 −787.518*; O13 −787.042*; O14 −787.064*; O15 −787.034*; O16 −786.486; O17 −786.849; O18 −786.488; O19 −786.832; O20 −786.949*; O21 −786.956*; O22 −787.471; O23 −787.482; O24 −786.446; O25 −786.922; O26 −786.475; O27 −786.929; O28 −787.051*; O29 −787.052*; O30 −787.055*; O31 −787.039*; O32 −786.485 |
| Mo-on-As substitute | As1 −799.496; As2 −799.490; As3 −799.607; As4 −799.607; As5 −799.497; As6 −799.490; As7 −799.608; As8 −799.605 |
| Ga-on-Xe substitute | Xe1 −792.141; Xe2 −793.737; Xe3 −793.673; Xe4 −792.143; Xe5 −793.740*; Xe6 −793.762*; Xe7 −794.027; Xe8 −794.033 |
| H interstitial | void 1 −790.990*; void 2 −790.896*; void 3 −791.679*; void 4 −789.687*; void 5 −791.057*; void 6 −791.028*; void 7 −791.032*; void 8 −791.023* |

Together these 104 relaxations took 8 min of wall time on 60 CPU cores.

### The dopants, one by one

Each cell's orbitals, correction and error bar are found as for the native defects.

#### The Ge-on-Al substitute, on site Al8

##### Charge +1

VASP printed this energy after each step of the relaxation, in eV, and then these last iterations.

```
   1 F= -.13838577E+04 E0= -.13838577E+04  d E =-.400351E-31  mag=     0.0000
   1 F= -.13826023E+04 E0= -.13826023E+04  d E =-.138260E+04  mag=    -0.0001
   2 F= -.13843292E+04 E0= -.13843292E+04  d E =-.138433E+04  mag=     0.0000
   3 F= -.13842743E+04 E0= -.13842743E+04  d E =-.138427E+04  mag=     0.0000
   4 F= -.13844065E+04 E0= -.13844065E+04  d E =-.138441E+04  mag=    -0.0000
   5 F= -.13843879E+04 E0= -.13843879E+04  d E =-.138439E+04  mag=    -0.0000
   6 F= -.13844241E+04 E0= -.13844241E+04  d E =-.138442E+04  mag=    -0.0000
   7 F= -.13844014E+04 E0= -.13844014E+04  d E =-.138440E+04  mag=     0.0000
   8 F= -.13844290E+04 E0= -.13844290E+04  d E =-.138443E+04  mag=     0.0000
   9 F= -.13844131E+04 E0= -.13844131E+04  d E =-.138441E+04  mag=    -0.0000
  10 F= -.13844241E+04 E0= -.13844241E+04  d E =-.138442E+04  mag=     0.0000
  11 F= -.13843989E+04 E0= -.13843989E+04  d E =-.138440E+04  mag=     0.0000
  12 F= -.13844309E+04 E0= -.13844309E+04  d E =-.138443E+04  mag=     0.0000
  13 F= -.13844134E+04 E0= -.13844134E+04  d E =-.138441E+04  mag=     0.0000
  14 F= -.13844239E+04 E0= -.13844239E+04  d E =-.138442E+04  mag=     0.0001
  15 F= -.13844105E+04 E0= -.13844105E+04  d E =-.138441E+04  mag=     0.0000
   1 F= -.13844106E+04 E0= -.13844106E+04  d E =-.544589E-41  mag=     0.0000
   1 F= -.13844344E+04 E0= -.13844344E+04  d E =-.156736E-13  mag=    -0.0000

       N       E                     dE             d eps       ncg     rms          rms(c)
...
DAV:  10    -0.138446871386E+04    0.44161E-02   -0.15728E-02  2376   0.265E-01    0.399E-01
DAV:  11    -0.138446279078E+04    0.59231E-02   -0.71594E-03  2128   0.212E-01    0.343E-01
DAV:  12    -0.138444278808E+04    0.20003E-01   -0.68030E-02  1800   0.736E-01    0.349E-01
DAV:  13    -0.138443423063E+04    0.85574E-02   -0.51716E-02  2120   0.531E-01    0.440E-01
DAV:  14    -0.138443449766E+04   -0.26702E-03   -0.24292E-02  2056   0.234E-01    0.304E-01
DAV:  15    -0.138443440271E+04    0.94946E-04   -0.14478E-03  1184   0.820E-02
   1 F= -.13844344E+04 E0= -.13844344E+04  d E =-.156736E-13  mag=    -0.0000

  free  energy   TOTEN  =     -1384.43440271 eV
  energy  without entropy=    -1384.43440271  energy(sigma->0) =    -1384.43440271
```

At this charge every ion could keep its nominal one. It started from the perfect crystal's positions, slightly shaken. In 18 steps F fell by 0.58 eV, E0 ended at −1384.4344 eV, and the largest force ended at 0.118 eV/Å. The cell's moment is 0.00 μB, against 0.00 without the defect. The relaxation and the second sampling of k took 163 min of wall time on 16 CPU cores.

Its atoms are O 1 to 80, Al 81 to 95, Ge 96, As 97 to 112 and Xe 113 to 128. These are the relaxed atoms nearest to the defect, and any others that moved far, with the moments that VASP found in their spheres.

| Atom | From the defect (Å) | Offset x, y, z (Å) | Moved (Å) | Moment (μB) |
|---|---|---|---|---|
| Ge96 (the defect's) | 0.00 | 0.00 0.00 0.00 | 0.02 | 0.00 |
| O21 | 1.74 | 0.00 0.00 −1.74 | 0.04 | 0.00 |
| O35 | 1.76 | −1.44 −0.75 0.67 | 0.07 | 0.00 |
| O74 | 1.76 | 1.37 −0.86 0.67 | 0.06 | 0.00 |
| O56 | 1.76 | 0.07 1.62 0.67 | 0.07 | 0.00 |
| As108 | 3.21 | 0.00 3.21 0.02 | 0.03 | 0.00 |
| As112 | 3.21 | 2.78 −1.61 0.02 | 0.03 | 0.00 |
| As104 | 3.22 | −2.79 −1.61 0.02 | 0.03 | 0.00 |
| O32 | 3.36 | 0.00 −3.18 −1.09 | 0.02 | 0.81 |
| O52 | 3.37 | −2.77 1.59 −1.10 | 0.01 | −0.81 |
| O12 | 3.38 | 2.77 1.60 −1.10 | 0.01 | −0.81 |
| As101 | 3.47 | 0.00 0.00 −3.47 | 0.09 | 0.00 |
| O53 | 3.49 | 0.00 3.08 −1.64 | 0.12 | 0.00 |
| O73 | 3.50 | 2.67 −1.55 −1.64 | 0.11 | 0.00 |

VASP's levels round the last filled one were these, in eV.

```
 spin component 1
 k-point     1 :       0.1880    0.1870    0.5000
  band No.  band energies     occupation
    363      -2.4555      1.00000
    364      -2.4292      1.00000
    365      -2.4222      1.00000
    366      -2.4109      1.00000
    367      -2.4056      1.00000
    368      -2.3975      1.00000
    369      -1.4251      0.00000
    370      -1.4087      0.00000
    371      -1.3937      0.00000
    372      -1.3849      0.00000
    373      -0.1042      0.00000
    374      -0.0956      0.00000
 spin component 2
 k-point     1 :       0.1880    0.1870    0.5000
  band No.  band energies     occupation
    363      -2.4558      1.00000
    364      -2.4292      1.00000
    365      -2.4222      1.00000
    366      -2.4106      1.00000
    367      -2.4055      1.00000
    368      -2.3976      1.00000
    369      -1.4345      0.00000
    370      -1.4306      0.00000
    371      -1.4143      0.00000
    372      -1.3849      0.00000
    373      -0.1023      0.00000
    374      -0.0944      0.00000
```

The mean potential at the atoms differs from the perfect cell's so that +0.151 eV is added to each, and the perfect cell's highest filled level, −2.853 eV, is taken away. The shares are from VASP's projections on the atoms.

| Spin | Band | Level (eV) | Filling | Atoms spanned | Largest shares |
|---|---|---|---|---|---|
| up | 363 | 0.55 | 1.00 | 6.5 | Xe125 28%, Xe117 20%, Xe124 11% |
| up | 364 | 0.57 | 1.00 | 8.3 | Xe116 16%, Xe117 16%, Xe122 15% |
| up | 365 | 0.58 | 1.00 | 7.6 | Xe114 24%, Xe122 16%, Xe121 11% |
| up | 366 | 0.59 | 1.00 | 7.6 | Xe114 21%, Xe117 18%, Xe124 12% |
| up | 367 | 0.60 | 1.00 | 6.2 | Xe117 26%, Xe122 23%, Xe121 12% |
| up | 368 | 0.61 | 1.00 | 4 | Xe125 45%, Xe113 14%, Xe122 9% |
| up | 369 | 1.58 | 0.00 | 4.2 | O30 28%, O12 27%, O70 21% |
| up | 370 | 1.59 | 0.00 | 4.2 | O70 27%, O52 27%, O30 22% |
| up | 371 | 1.61 | 0.00 | 4.1 | O30 30%, O12 29%, O70 19% |
| up | 372 | 1.62 | 0.00 | 4 | O70 30%, O52 30%, O30 19% |
| down | 363 | 0.55 | 1.00 | 6.7 | Xe125 27%, Xe117 19%, Xe124 11% |
| down | 364 | 0.57 | 1.00 | 8.3 | Xe116 16%, Xe117 15%, Xe122 15% |
| down | 365 | 0.58 | 1.00 | 7.5 | Xe114 24%, Xe122 16%, Xe121 11% |
| down | 366 | 0.59 | 1.00 | 7.6 | Xe114 21%, Xe117 19%, Xe124 12% |
| down | 367 | 0.60 | 1.00 | 6.4 | Xe117 26%, Xe122 23%, Xe121 12% |
| down | 368 | 0.61 | 1.00 | 4 | Xe125 45%, Xe113 14%, Xe122 10% |
| down | 369 | 1.57 | 0.00 | 2.3 | O50 47%, O72 46% |
| down | 370 | 1.57 | 0.00 | 2.2 | O50 48%, O72 47% |
| down | 371 | 1.59 | 0.00 | 2.2 | O10 48%, O32 47% |
| down | 372 | 1.62 | 0.00 | 2.3 | O10 47%, O32 46% |

VASP's potentials at the atoms were these, in eV.

```
       1 -81.0625       2 -83.2780       3 -79.8371       4 -79.7008       5 -79.7266
       6 -79.7067       7 -80.8842       8 -80.9179       9 -80.9239      10 -84.5962
      11 -79.8832      12 -84.5888      13 -80.9869      14 -80.9502      15 -81.2957
      16 -80.9347      17 -79.8340      18 -79.8353      19 -79.8320      20 -83.2951
      21 -82.1172      22 -83.2819      23 -79.8390      24 -79.7131      25 -79.7145
      26 -79.6905      27 -80.9184      28 -81.2556      29 -80.8697      30 -84.5926
      31 -79.8956      32 -84.5908      33 -81.4278      34 -81.3151      35 -82.1849
      36 -81.3082      37 -79.8430      38 -79.8365      39 -79.8349      40 -83.2960
      41 -81.0316      42 -83.2826      43 -79.8620      44 -79.7159      45 -79.7022
      46 -79.7081      47 -80.9081      48 -80.8699      49 -80.9064      50 -84.6204
      51 -79.9001      52 -84.5792      53 -81.4055      54 -81.2817      55 -80.9257
      56 -82.1631      57 -79.8375      58 -79.8306      59 -79.8316      60 -83.2966
      61 -81.0372      62 -83.2776      63 -79.8493      64 -79.7110      65 -79.7131
      66 -79.7036      67 -81.2378      68 -80.9131      69 -81.2441      70 -84.5836
      71 -79.9016      72 -84.6120      73 -81.4408      74 -82.1785      75 -81.3227
      76 -81.3029      77 -79.8401      78 -79.8489      79 -79.8304      80 -83.2979
      81 -83.8886      82 -82.7564      83 -82.8859      84 -84.1637      85 -84.1178
      86 -82.7559      87 -82.8861      88 -84.1210      89 -82.7532      90 -82.8810
      91 -84.1614      92 -84.1262      93 -82.7569      94 -82.8788      95 -84.1548
      96 -44.0778      97 -62.8686      98 -61.6629      99 -61.7963     100 -62.8727
     101 -63.3840     102 -61.6677     103 -61.7970     104 -63.4486     105 -62.8646
     106 -61.6756     107 -61.7959     108 -63.4482     109 -62.8641     110 -61.6689
     111 -61.8030     112 -63.4544     113   3.9653     114   4.1128     115   3.5268
     116   3.9565     117   4.1294     118   3.5315     119   3.4065     120   3.4020
     121   3.9662     122   4.1126     123   3.5629     124   3.9494     125   4.1317
     126   3.5101     127   3.4037     128   3.3787
```

The point-charge model gives +0.282 eV for the images. Beyond 5.54 Å the 92 far atoms' potentials differ from the model's by −0.030 V, with a scatter of 0.267 V. So E_corr = 0.282 − (+1)(−0.030) = +0.312 eV.

E_defect − E_perfect = −1384.4344 − (−1383.3709) = −1.064 eV.

With the second sampling of k the same atoms gave this.

```
   1 F= -.13844475E+04 E0= -.13844475E+04  d E =-.188425E-11  mag=    -0.0000
```

There the difference is −1384.4475 − (−1383.3874) = −1.060 eV. The error bar is √(0.003² + 0.267² + 0.006²), which is rounded to 0.27 eV.

Against the pure elements, with E_F = 0, E_f = −1.064 + (0.312) + (−6.668) − (−13.785) + (+1)(−2.857) = 3.51 ± 0.27 eV. It becomes 3.51 + (−8.91) − (−5.88) = 0.48 eV when As-rich and 3.51 + (−8.59) − (−5.88) = 0.80 eV when As-poor.

#### The Si-on-As substitute, on site As7

##### Charge +1

VASP printed this energy after each step of the relaxation, in eV, and then these last iterations.

```
   1 F= -.13771280E+04 E0= -.13771175E+04  d E =-.211033E-01  mag=    -1.2951
   1 F= -.13771063E+04 E0= -.13770957E+04  d E =-.210807E-01  mag=    -1.2461
   1 F= -.13771447E+04 E0= -.13771344E+04  d E =-.207087E-01  mag=    -1.3153
   1 F= -.13771479E+04 E0= -.13771381E+04  d E =-.197201E-01  mag=    -0.6276
   1 F= -.13760485E+04 E0= -.13760382E+04  d E =-.137605E+04  mag=    -0.7950
   2 F= -.13769899E+04 E0= -.13769794E+04  d E =-.137699E+04  mag=    -0.8423
   3 F= -.13771307E+04 E0= -.13771202E+04  d E =-.137713E+04  mag=    -0.5854
   4 F= -.13770645E+04 E0= -.13770542E+04  d E =-.137706E+04  mag=    -0.7403
   5 F= -.13767188E+04 E0= -.13767097E+04  d E =-.137672E+04  mag=    -0.5248
   6 F= -.13769861E+04 E0= -.13769765E+04  d E =-.137699E+04  mag=    -0.5821
   7 F= -.13770489E+04 E0= -.13770390E+04  d E =-.137705E+04  mag=    -0.5988
   8 F= -.13769825E+04 E0= -.13769729E+04  d E =-.137698E+04  mag=    -0.6748
   9 F= -.13768356E+04 E0= -.13768264E+04  d E =-.137684E+04  mag=    -0.6316
  10 F= -.13763777E+04 E0= -.13763688E+04  d E =-.137638E+04  mag=    -0.5158
  11 F= -.13752577E+04 E0= -.13752501E+04  d E =-.137526E+04  mag=    -0.6008
  12 F= -.13738684E+04 E0= -.13738612E+04  d E =-.137387E+04  mag=    -0.3884
   1 F= -.13740155E+04 E0= -.13740100E+04  d E =-.111039E-01  mag=    -0.4658
   1 F= -.13771475E+04 E0= -.13771373E+04  d E =-.203548E-01  mag=    -0.6847

       N       E                     dE             d eps       ncg     rms          rms(c)
DAV:   1    -0.137716129506E+04   -0.13772E+04   -0.35843E-02  1620   0.221E-01    0.154E+00
DAV:   2    -0.137715439300E+04    0.69021E-02   -0.13534E-02  1380   0.227E-01    0.138E+00
DAV:   3    -0.137715008428E+04    0.43087E-02   -0.19906E-03   885   0.108E-01    0.110E+00
DAV:   4    -0.137714738943E+04    0.26948E-02   -0.24032E-03   930   0.960E-02    0.805E-01
DAV:   5    -0.137714750170E+04   -0.11227E-03   -0.11785E-03   915   0.113E-01
   1 F= -.13771475E+04 E0= -.13771373E+04  d E =-.203548E-01  mag=    -0.6847

  free  energy   TOTEN  =     -1377.14750170 eV
  energy  without entropy=    -1377.12714694  energy(sigma->0) =    -1377.13732432
```

It started from the neutral state's atoms. In 18 steps F fell by 0.02 eV, E0 ended at −1377.1373 eV, and the largest force ended at 0.201 eV/Å. The cell's moment is −1.23 μB, against 0.00 without the defect. The last 15 of those steps, a run of their own, and the second sampling of k took 128 min of wall time on 60 CPU cores.

Its atoms are O 1 to 80, Al 81 to 96, Si 97, As 98 to 112 and Xe 113 to 128. These are the relaxed atoms nearest to the defect, and any others that moved far, with the moments that VASP found in their spheres.

| Atom | From the defect (Å) | Offset x, y, z (Å) | Moved (Å) | Moment (μB) |
|---|---|---|---|---|
| Si97 (the defect's) | 0.00 | 0.00 0.00 0.00 | 0.01 | 0.02 |
| O31 | 1.59 | 0.00 −0.01 1.59 | 0.10 | −0.03 |
| O38 | 1.62 | −1.32 −0.75 −0.58 | 0.07 | −0.25 |
| O77 | 1.63 | 1.31 −0.76 −0.59 | 0.07 | −0.25 |
| O79 | 1.63 | 0.01 1.52 −0.57 | 0.06 | −0.25 |
| Al87 | 3.17 | −2.75 −1.59 −0.02 | 0.07 | 0.00 |
| Al95 | 3.18 | 2.75 −1.59 −0.03 | 0.07 | 0.00 |
| Al91 | 3.18 | −0.01 3.18 −0.03 | 0.06 | 0.00 |
| O40 | 3.27 | 2.71 1.55 0.94 | 0.22 | 0.82 |
| O80 | 3.28 | −2.71 1.57 0.98 | 0.18 | 0.82 |
| Al86 | 3.30 | 0.00 −0.01 3.30 | 0.13 | 0.00 |
| O20 | 3.31 | 0.01 −3.17 0.93 | 0.22 | −0.82 |
| O63 | 3.65 | 2.79 −1.62 1.71 | 0.07 | 0.00 |
| O43 | 3.65 | −0.01 3.23 1.70 | 0.07 | 0.00 |

VASP's levels round the last filled one were these, in eV.

```
 spin component 1
 k-point     1 :       0.1880    0.1870    0.5000
  band No.  band energies     occupation
    361      -3.1557      0.99966
    362      -3.1503      0.99871
    363      -3.1446      0.99550
    364      -3.1388      0.98602
    365      -3.1291      0.93460
    366      -3.1215      0.83498
    367      -3.1126      0.63512
    368      -2.9102      0.00000
    369      -0.4489      0.00000
    370      -0.4402      0.00000
    371      -0.4353      0.00000
    372      -0.4288      0.00000
 spin component 2
 k-point     1 :       0.1880    0.1870    0.5000
  band No.  band energies     occupation
    363      -3.1573      0.99977
    364      -3.1461      0.99668
    365      -3.1343      0.97004
    366      -3.1329      0.96280
    367      -3.1246      0.88458
    368      -3.1197      0.80158
    369      -0.4783      0.00000
    370      -0.4702      0.00000
    371      -0.4551      0.00000
    372      -0.4438      0.00000
    373      -0.4389      0.00000
    374      -0.4383      0.00000
```

The mean potential at the atoms differs from the perfect cell's so that −0.087 eV is added to each, and the perfect cell's highest filled level, −2.853 eV, is taken away. The shares are from VASP's projections on the atoms.

| Spin | Band | Level (eV) | Filling | Atoms spanned | Largest shares |
|---|---|---|---|---|---|
| up | 366 | −0.36 | 0.84 | 6.1 | Xe120 24%, Xe119 21%, Xe128 18% |
| up | 367 | −0.35 | 0.64 | 7.7 | Xe128 19%, Xe120 19%, Xe127 15% |
| down | 368 | −0.35 | 0.80 | 9 | Xe126 18%, Xe125 14%, Xe113 14% |
| down | 369 | 2.29 | 0.00 | 4.1 | O42 28%, O80 28%, O2 21% |

The orbital that holds the hole, or part of it, spans 6.1 atoms and lies near the valence band's edge, so the hole has gone to the band. From this start the defect doesn't localise that carrier, so this isn't counted as a charge state of its own. The carrier is taken as free, which leaves out any weaker binding.

##### Charge 0

VASP printed this energy after each step of the relaxation, in eV, and then these last iterations.

```
   1 F= -.13785580E+04 E0= -.13785579E+04  d E =-.292242E-03  mag=    -0.9924
   1 F= -.13787293E+04 E0= -.13787255E+04  d E =-.137873E+04  mag=    -0.9361
   2 F= -.13797599E+04 E0= -.13797573E+04  d E =-.137976E+04  mag=    -0.9400
   3 F= -.13795887E+04 E0= -.13795870E+04  d E =-.137959E+04  mag=    -0.9576
   4 F= -.13799965E+04 E0= -.13799940E+04  d E =-.138000E+04  mag=    -0.9308
   5 F= -.13796322E+04 E0= -.13796296E+04  d E =-.137963E+04  mag=    -0.9304
   6 F= -.13800955E+04 E0= -.13800929E+04  d E =-.138010E+04  mag=    -0.9357
   7 F= -.13800560E+04 E0= -.13800537E+04  d E =-.138006E+04  mag=    -0.9398
   8 F= -.13801189E+04 E0= -.13801160E+04  d E =-.138012E+04  mag=    -0.9255
   9 F= -.13801165E+04 E0= -.13801139E+04  d E =-.138012E+04  mag=    -0.9275
  10 F= -.13801102E+04 E0= -.13801075E+04  d E =-.138011E+04  mag=    -0.9268
  11 F= -.13801165E+04 E0= -.13801140E+04  d E =-.138012E+04  mag=    -0.9357
  12 F= -.13801499E+04 E0= -.13801473E+04  d E =-.138015E+04  mag=    -0.9344
  13 F= -.13801386E+04 E0= -.13801356E+04  d E =-.138014E+04  mag=    -0.9188
  14 F= -.13800300E+04 E0= -.13800272E+04  d E =-.138003E+04  mag=    -0.9329
  15 F= -.13801347E+04 E0= -.13801320E+04  d E =-.138013E+04  mag=    -0.9352
  16 F= -.13800898E+04 E0= -.13800875E+04  d E =-.138009E+04  mag=    -0.9473
  17 F= -.13801281E+04 E0= -.13801259E+04  d E =-.138013E+04  mag=    -0.9501
  18 F= -.13800112E+04 E0= -.13800089E+04  d E =-.138001E+04  mag=    -0.9437
  19 F= -.13792315E+04 E0= -.13792303E+04  d E =-.137923E+04  mag=    -0.9706
   1 F= -.13800543E+04 E0= -.13800514E+04  d E =-.564303E-02  mag=    -0.9408
   1 F= -.13801540E+04 E0= -.13801503E+04  d E =-.743327E-02  mag=    -0.9304

       N       E                     dE             d eps       ncg     rms          rms(c)
DAV:   1    -0.138015432232E+04   -0.13802E+04   -0.68851E-03  1120   0.278E-01    0.503E-01
DAV:   2    -0.138015406898E+04    0.25334E-03   -0.10208E-03   800   0.115E-01    0.371E-01
DAV:   3    -0.138015404728E+04    0.21700E-04   -0.38430E-04   784   0.126E-01
   1 F= -.13801540E+04 E0= -.13801503E+04  d E =-.743327E-02  mag=    -0.9304

  free  energy   TOTEN  =     -1380.15404728 eV
  energy  without entropy=    -1380.14661401  energy(sigma->0) =    -1380.15033064
```

It has 1 hole more than the nominal charges would give. It started from PET-MAD's structure, with the bonds round one or two ions bent to hold the extra charge, slightly shaken. In 22 steps F fell by 1.60 eV, E0 ended at −1380.1503 eV, and the largest force ended at 0.223 eV/Å. The cell's moment is −0.89 μB, against 0.00 without the defect. The relaxation and the second sampling of k took 251 min of wall time on 16 CPU cores.

Its atoms are O 1 to 80, Al 81 to 96, Si 97, As 98 to 112 and Xe 113 to 128. These are the relaxed atoms nearest to the defect, and any others that moved far, with the moments that VASP found in their spheres.

| Atom | From the defect (Å) | Offset x, y, z (Å) | Moved (Å) | Moment (μB) |
|---|---|---|---|---|
| Si97 (the defect's) | 0.00 | 0.00 0.00 0.00 | 0.02 | 0.01 |
| O31 | 1.59 | 0.01 −0.01 1.59 | 0.10 | 0.00 |
| O38 | 1.63 | −1.32 −0.75 −0.58 | 0.07 | −0.21 |
| O77 | 1.63 | 1.31 −0.76 −0.59 | 0.07 | −0.22 |
| O79 | 1.63 | 0.01 1.52 −0.57 | 0.05 | −0.21 |
| Al95 | 3.17 | 2.74 −1.59 −0.03 | 0.07 | 0.00 |
| Al87 | 3.17 | −2.75 −1.59 −0.02 | 0.07 | 0.00 |
| Al91 | 3.18 | −0.01 3.18 −0.02 | 0.06 | 0.00 |
| O40 | 3.25 | 2.70 1.55 0.94 | 0.23 | 0.82 |
| O80 | 3.27 | −2.70 1.56 0.98 | 0.19 | 0.82 |
| O20 | 3.29 | 0.01 −3.16 0.91 | 0.24 | −0.82 |
| Al86 | 3.30 | 0.00 −0.01 3.30 | 0.13 | 0.00 |
| O63 | 3.65 | 2.79 −1.62 1.71 | 0.07 | 0.00 |
| O43 | 3.65 | −0.01 3.23 1.71 | 0.07 | 0.00 |

VASP's levels round the last filled one were these, in eV.

```
 spin component 1
 k-point     1 :       0.1880    0.1870    0.5000
  band No.  band energies     occupation
    362      -2.9470      1.00000
    363      -2.9224      0.99831
    364      -2.9160      0.99343
    365      -2.9142      0.99059
    366      -2.9095      0.97847
    367      -2.9069      0.96696
    368      -2.8649      0.12853
    369      -0.6999      0.00000
    370      -0.6915      0.00000
    371      -0.6864      0.00000
    372      -0.6791      0.00000
    373      -0.4639      0.00000
 spin component 2
 k-point     1 :       0.1880    0.1870    0.5000
  band No.  band energies     occupation
    363      -2.9481      1.00000
    364      -2.9235      0.99868
    365      -2.9170      0.99464
    366      -2.9152      0.99226
    367      -2.9110      0.98315
    368      -2.9087      0.97500
    369      -0.6939      0.00000
    370      -0.6879      0.00000
    371      -0.6640      0.00000
    372      -0.6624      0.00000
    373      -0.5318      0.00000
    374      -0.5142      0.00000
```

The mean potential at the atoms differs from the perfect cell's so that −0.015 eV is added to each, and the perfect cell's highest filled level, −2.853 eV, is taken away. The shares are from VASP's projections on the atoms.

| Spin | Band | Level (eV) | Filling | Atoms spanned | Largest shares |
|---|---|---|---|---|---|
| up | 367 | −0.07 | 0.97 | 7 | Xe113 29%, Xe122 15%, Xe117 9% |
| up | 368 | −0.03 | 0.13 | 4.5 | O79 28%, O77 27%, O38 26% |
| down | 368 | −0.07 | 0.98 | 6.6 | Xe113 31%, Xe122 14%, Xe117 10% |
| down | 369 | 2.14 | 0.00 | 2.6 | O72 43%, O50 43%, O10 5% |

E_defect − E_perfect = −1380.1503 − (−1383.3709) = 3.221 eV.

With the second sampling of k the same atoms gave this.

```
   1 F= -.13801698E+04 E0= -.13801649E+04  d E =-.970032E-02  mag=    -0.9309
```

There the difference is −1380.1649 − (−1383.3874) = 3.222 eV. The error bar is √(0.002² + 0.006²), which is rounded to 0.01 eV.

Against the pure elements, with E_F = 0, E_f = 3.221 + (−14.596) − (−8.703) = −2.67 ± 0.01 eV. It becomes −2.67 + (−4.53) − (−9.35) = 2.14 eV when As-rich and −2.67 + (−4.85) − (−9.35) = 1.82 eV when As-poor.

##### Charge −1

VASP printed this energy after each step of the relaxation, in eV, and then these last iterations.

```
   1 F= -.13817630E+04 E0= -.13817624E+04  d E =-.121362E-02  mag=     0.1028
   1 F= -.13809789E+04 E0= -.13809789E+04  d E =-.138098E+04  mag=     0.0000
   2 F= -.13823502E+04 E0= -.13823502E+04  d E =-.138235E+04  mag=     0.0000
   3 F= -.13819888E+04 E0= -.13819888E+04  d E =-.138199E+04  mag=     0.0000
   4 F= -.13824515E+04 E0= -.13824515E+04  d E =-.138245E+04  mag=     0.0000
   5 F= -.13824310E+04 E0= -.13824310E+04  d E =-.138243E+04  mag=     0.0000
   6 F= -.13824778E+04 E0= -.13824778E+04  d E =-.138248E+04  mag=     0.0000
   7 F= -.13824544E+04 E0= -.13824544E+04  d E =-.138245E+04  mag=     0.0000
   8 F= -.13824830E+04 E0= -.13824830E+04  d E =-.138248E+04  mag=     0.0000
   9 F= -.13824792E+04 E0= -.13824792E+04  d E =-.138248E+04  mag=     0.0000
  10 F= -.13824767E+04 E0= -.13824767E+04  d E =-.138248E+04  mag=     0.0000
  11 F= -.13824822E+04 E0= -.13824822E+04  d E =-.138248E+04  mag=     0.0000
  12 F= -.13824503E+04 E0= -.13824503E+04  d E =-.138245E+04  mag=     0.0000
  13 F= -.13824860E+04 E0= -.13824860E+04  d E =-.138249E+04  mag=     0.0000
  14 F= -.13824778E+04 E0= -.13824778E+04  d E =-.138248E+04  mag=     0.0000
  15 F= -.13824737E+04 E0= -.13824737E+04  d E =-.138247E+04  mag=     0.0000
   1 F= -.13824742E+04 E0= -.13824742E+04  d E =-.429571E-25  mag=     0.0000

       N       E                     dE             d eps       ncg     rms          rms(c)
DAV:   1    -0.138247420768E+04   -0.13825E+04   -0.14290E-05   760   0.840E-03    0.253E-03
DAV:   2    -0.138247420825E+04   -0.57062E-06   -0.51432E-06   760   0.130E-02    0.266E-03
DAV:   3    -0.138247420862E+04   -0.36908E-06   -0.35744E-06   760   0.622E-03
   1 F= -.13824742E+04 E0= -.13824742E+04  d E =-.429571E-25  mag=     0.0000

  free  energy   TOTEN  =     -1382.47420862 eV
  energy  without entropy=    -1382.47420862  energy(sigma->0) =    -1382.47420862
```

At this charge every ion could keep its nominal one. It started from the perfect crystal's positions, slightly shaken. In 17 steps F fell by 0.71 eV, E0 ended at −1382.4742 eV, and the largest force ended at 0.118 eV/Å. The cell's moment is 0.00 μB, against 0.00 without the defect. The relaxation and the second sampling of k took 233 min of wall time on 16 CPU cores.

Its atoms are O 1 to 80, Al 81 to 96, Si 97, As 98 to 112 and Xe 113 to 128. These are the relaxed atoms nearest to the defect, and any others that moved far, with the moments that VASP found in their spheres.

| Atom | From the defect (Å) | Offset x, y, z (Å) | Moved (Å) | Moment (μB) |
|---|---|---|---|---|
| Si97 (the defect's) | 0.00 | 0.00 0.00 0.00 | 0.03 | 0.00 |
| O77 | 1.61 | 1.32 −0.77 −0.52 | 0.06 | 0.00 |
| O79 | 1.61 | 0.00 1.53 −0.53 | 0.07 | 0.01 |
| O38 | 1.61 | −1.32 −0.76 −0.53 | 0.06 | 0.00 |
| O31 | 1.62 | 0.01 0.00 1.62 | 0.09 | 0.00 |
| Al87 | 3.13 | −2.71 −1.56 0.01 | 0.08 | 0.00 |
| Al91 | 3.13 | 0.01 3.13 0.01 | 0.08 | 0.00 |
| Al95 | 3.13 | 2.71 −1.57 0.01 | 0.08 | 0.00 |
| Al86 | 3.30 | 0.00 0.00 3.30 | 0.14 | 0.00 |
| O80 | 3.39 | −2.77 1.60 1.14 | 0.03 | 0.84 |
| O40 | 3.40 | 2.78 1.61 1.14 | 0.03 | 0.84 |
| O20 | 3.40 | 0.00 −3.21 1.14 | 0.04 | −0.84 |
| O23 | 3.73 | −2.85 −1.64 1.76 | 0.11 | 0.00 |
| O43 | 3.73 | 0.00 3.30 1.76 | 0.10 | 0.00 |

VASP's levels round the last filled one were these, in eV.

```
 spin component 1
 k-point     1 :       0.1880    0.1870    0.5000
  band No.  band energies     occupation
    363      -2.5146      1.00000
    364      -2.4740      1.00000
    365      -2.4318      1.00000
    366      -1.7648      1.00000
    367      -1.7587      1.00000
    368      -1.5464      1.00000
    369      -1.2015      0.00000
    370      -1.1940      0.00000
    371      -1.1861      0.00000
    372      -1.1802      0.00000
    373       0.2475      0.00000
    374       0.2524      0.00000
 spin component 2
 k-point     1 :       0.1880    0.1870    0.5000
  band No.  band energies     occupation
    363      -2.5305      1.00000
    364      -2.4911      1.00000
    365      -2.4245      1.00000
    366      -1.7659      1.00000
    367      -1.7553      1.00000
    368      -1.5392      1.00000
    369      -1.2014      0.00000
    370      -1.1930      0.00000
    371      -1.1874      0.00000
    372      -1.1809      0.00000
    373       0.2676      0.00000
    374       0.2814      0.00000
```

The mean potential at the atoms differs from the perfect cell's so that −0.144 eV is added to each, and the perfect cell's highest filled level, −2.853 eV, is taken away. The shares are from VASP's projections on the atoms.

| Spin | Band | Level (eV) | Filling | Atoms spanned | Largest shares |
|---|---|---|---|---|---|
| up | 363 | 0.19 | 1.00 | 8.6 | O38 18%, O79 16%, O77 15% |
| up | 364 | 0.23 | 1.00 | 7.3 | O79 25%, O38 14%, O77 14% |
| up | 365 | 0.28 | 1.00 | 7.9 | O77 23%, O38 20%, O79 11% |
| up | 366 | 0.94 | 1.00 | 3.7 | O31 38%, O38 30%, O79 17% |
| up | 367 | 0.95 | 1.00 | 3.6 | O31 38%, O77 30%, O79 18% |
| up | 368 | 1.16 | 1.00 | 3.7 | O79 31%, O77 30%, O38 29% |
| up | 369 | 1.51 | 0.00 | 3.9 | O12 31%, O30 30%, O52 18% |
| up | 370 | 1.51 | 0.00 | 2.6 | O12 43%, O30 43%, O70 6% |
| up | 371 | 1.52 | 0.00 | 2.7 | O52 43%, O70 42%, O12 6% |
| up | 372 | 1.53 | 0.00 | 3.9 | O52 31%, O70 31%, O12 18% |
| down | 363 | 0.18 | 1.00 | 7.8 | O38 19%, O77 16%, O79 16% |
| down | 364 | 0.22 | 1.00 | 6.7 | O79 26%, Xe119 16%, Xe127 14% |
| down | 365 | 0.28 | 1.00 | 7.7 | O77 24%, O38 21%, O79 9% |
| down | 366 | 0.94 | 1.00 | 3.6 | O31 39%, O38 31%, O77 15% |
| down | 367 | 0.95 | 1.00 | 3.7 | O31 38%, O79 28%, O77 21% |
| down | 368 | 1.17 | 1.00 | 3.7 | O79 32%, O77 29%, O38 29% |
| down | 369 | 1.51 | 0.00 | 4.2 | O72 27%, O50 26%, O32 23% |
| down | 370 | 1.52 | 0.00 | 3.7 | O72 34%, O50 34%, O32 15% |
| down | 371 | 1.52 | 0.00 | 3.7 | O32 34%, O10 34%, O72 15% |
| down | 372 | 1.53 | 0.00 | 4.2 | O32 26%, O10 26%, O72 22% |

VASP's potentials at the atoms were these, in eV.

```
       1 -80.9409       2 -82.8987       3 -79.7412       4 -79.6542       5 -79.5254
       6 -79.6358       7 -80.8900       8 -80.8928       9 -80.8877      10 -84.3841
      11 -79.5932      12 -84.3913      13 -80.8727      14 -80.7073      15 -80.7097
      16 -80.7025      17 -79.4790      18 -79.3522      19 -79.3443      20 -82.9133
      21 -80.9319      22 -82.8994      23 -79.4557      24 -79.5156      25 -79.4359
      26 -79.5218      27 -80.8925      28 -80.8868      29 -80.8800      30 -84.3875
      31 -77.8901      32 -84.3879      33 -80.8693      34 -80.7056      35 -80.6969
      36 -80.7011      37 -79.3503      38 -77.7256      39 -79.4739      40 -82.9128
      41 -80.9389      42 -82.8908      43 -79.4525      44 -79.5167      45 -79.6443
      46 -79.4270      47 -80.8868      48 -80.8894      49 -80.8826      50 -84.3861
      51 -79.5829      52 -84.3854      53 -80.8671      54 -80.7030      55 -80.7029
      56 -80.6888      57 -79.3451      58 -79.4740      59 -79.3447      60 -82.9528
      61 -80.9474      62 -82.9473      63 -79.4464      64 -79.4517      65 -79.5204
      66 -79.5206      67 -80.8926      68 -80.8918      69 -80.8845      70 -84.3815
      71 -79.5826      72 -84.3901      73 -80.8724      74 -80.6994      75 -80.7054
      76 -80.6985      77 -77.7154      78 -79.3367      79 -77.7162      80 -82.9050
      81 -83.9346      82 -82.6477      83 -82.6293      84 -83.7845      85 -83.9343
      86 -82.0528      87 -81.9978      88 -83.7680      89 -83.9310      90 -82.6503
      91 -82.0031      92 -83.7800      93 -83.9310      94 -82.6420      95 -82.0034
      96 -83.7817      97 -91.0132      98 -62.8613      99 -61.6291     100 -61.4074
     101 -62.6915     102 -62.8570     103 -61.4417     104 -62.6882     105 -62.8576
     106 -61.4395     107 -61.4028     108 -62.6895     109 -62.8598     110 -61.4462
     111 -61.4015     112 -62.6895     113   3.0724     114   3.5783     115   2.8647
     116   3.0620     117   3.5994     118   2.8643     119   3.8249     120   3.8077
     121   3.0700     122   3.5898     123   2.8612     124   3.0601     125   3.5716
     126   2.8682     127   3.8369     128   3.7268
```

The point-charge model gives +0.282 eV for the images. Beyond 5.54 Å the 92 far atoms' potentials differ from the model's by +0.062 V, with a scatter of 0.315 V. So E_corr = 0.282 − (−1)(0.062) = +0.344 eV.

E_defect − E_perfect = −1382.4742 − (−1383.3709) = 0.897 eV.

With the second sampling of k the same atoms gave this.

```
   1 F= -.13824904E+04 E0= -.13824904E+04  d E =-.629551E-12  mag=     0.0000
```

There the difference is −1382.4904 − (−1383.3874) = 0.897 eV. The error bar is √(0.000² + 0.315² + 0.018²), which is rounded to 0.32 eV.

Against the pure elements, with E_F = 0, E_f = 0.897 + (0.344) + (−14.596) − (−8.703) + (−1)(−2.857) = −1.80 ± 0.32 eV. It becomes −1.80 + (−4.53) − (−9.35) = 3.02 eV when As-rich and −1.80 + (−4.85) − (−9.35) = 2.70 eV when As-poor.

##### Its transition levels

Its lowest states cross where E_F = (−1.80 − (−2.67))/1 = 0.88 eV, from 0 to −1.

#### The N-on-O substitute, on site O16

##### Charge 0

VASP printed this energy after each step of the relaxation, in eV, and then these last iterations.

```
   1 F= -.13846920E+04 E0= -.13846919E+04  d E =-.734557E-04  mag=     1.0109
   1 F= -.13843223E+04 E0= -.13843223E+04  d E =-.138432E+04  mag=     1.0000
   2 F= -.13850055E+04 E0= -.13850055E+04  d E =-.138501E+04  mag=     1.0000
   3 F= -.13853002E+04 E0= -.13853002E+04  d E =-.138530E+04  mag=     1.0000
   4 F= -.13853756E+04 E0= -.13853756E+04  d E =-.138538E+04  mag=     1.0000
   5 F= -.13854369E+04 E0= -.13854369E+04  d E =-.138544E+04  mag=     1.0000
   6 F= -.13854886E+04 E0= -.13854886E+04  d E =-.138549E+04  mag=     1.0000
   7 F= -.13855177E+04 E0= -.13855177E+04  d E =-.138552E+04  mag=     1.0000
   8 F= -.13855278E+04 E0= -.13855278E+04  d E =-.138553E+04  mag=     1.0000
   9 F= -.13855553E+04 E0= -.13855553E+04  d E =-.138556E+04  mag=     1.0000
  10 F= -.13855598E+04 E0= -.13855598E+04  d E =-.138556E+04  mag=     1.0000
  11 F= -.13855697E+04 E0= -.13855697E+04  d E =-.138557E+04  mag=     1.0000
  12 F= -.13855649E+04 E0= -.13855649E+04  d E =-.138556E+04  mag=     1.0000
  13 F= -.13855648E+04 E0= -.13855648E+04  d E =-.138556E+04  mag=     1.0000
  14 F= -.13855651E+04 E0= -.13855651E+04  d E =-.138557E+04  mag=     1.0000
  15 F= -.13855683E+04 E0= -.13855683E+04  d E =-.138557E+04  mag=     1.0000
  16 F= -.13855698E+04 E0= -.13855698E+04  d E =-.138557E+04  mag=     1.0000
  17 F= -.13855708E+04 E0= -.13855708E+04  d E =-.138557E+04  mag=     1.0000
  18 F= -.13855686E+04 E0= -.13855686E+04  d E =-.138557E+04  mag=     1.0000
   1 F= -.13855691E+04 E0= -.13855691E+04  d E =-.131482E-18  mag=     1.0000

       N       E                     dE             d eps       ncg     rms          rms(c)
DAV:   1    -0.138556908259E+04   -0.13856E+04   -0.26086E-05   784   0.305E-02    0.130E-02
DAV:   2    -0.138556908259E+04    0.67666E-09   -0.87894E-06   784   0.118E-02    0.133E-02
DAV:   3    -0.138556908347E+04   -0.87637E-06   -0.48612E-06   784   0.112E-02
   1 F= -.13855691E+04 E0= -.13855691E+04  d E =-.131482E-18  mag=     1.0000

  free  energy   TOTEN  =     -1385.56908347 eV
  energy  without entropy=    -1385.56908347  energy(sigma->0) =    -1385.56908347
```

It has 1 hole more than the nominal charges would give. It started from PET-MAD's structure, with the bonds round one or two ions bent to hold the extra charge, slightly shaken. In 20 steps F fell by 0.88 eV, E0 ended at −1385.5691 eV, and the largest force ended at 0.189 eV/Å. The cell's moment is 1.00 μB, against 0.00 without the defect. The relaxation and the second sampling of k took 234 min of wall time on 16 CPU cores.

Its atoms are N 1, O 2 to 80, Al 81 to 96, As 97 to 112 and Xe 113 to 128. These are the relaxed atoms nearest to the defect, and any others that moved far, with the moments that VASP found in their spheres.

| Atom | From the defect (Å) | Offset x, y, z (Å) | Moved (Å) | Moment (μB) |
|---|---|---|---|---|
| N1 (the defect's) | 0.00 | 0.00 0.00 0.00 | 0.04 | −0.46 |
| O22 | 1.17 | 0.03 −0.02 1.17 | 0.06 | −0.26 |
| O20 | 3.15 | −2.64 −0.04 −1.72 | 0.05 | 0.00 |
| O12 | 3.20 | −2.71 −1.60 0.53 | 0.02 | 0.00 |
| O23 | 3.22 | −2.74 1.59 0.60 | 0.02 | 0.00 |
| O31 | 3.25 | 0.02 3.21 0.51 | 0.03 | 0.00 |
| O63 | 3.25 | 2.78 1.58 0.59 | 0.04 | 0.00 |
| O77 | 3.26 | 1.37 2.39 −1.75 | 0.03 | 0.00 |
| O51 | 3.26 | 2.79 −1.62 0.52 | 0.03 | 0.00 |
| O59 | 3.27 | 2.78 −0.05 −1.73 | 0.08 | 0.00 |
| O4 | 3.29 | 0.03 −3.23 0.60 | 0.03 | 0.00 |
| O58 | 3.31 | 1.45 −2.41 −1.74 | 0.07 | 0.00 |
| O18 | 3.31 | −1.40 −2.45 −1.73 | 0.03 | 0.00 |
| O38 | 3.32 | −1.36 2.48 −1.74 | 0.04 | 0.00 |

VASP's levels round the last filled one were these, in eV.

```
 spin component 1
 k-point     1 :       0.1880    0.1870    0.5000
  band No.  band energies     occupation
    363      -2.9014      1.00000
    364      -2.8782      1.00000
    365      -2.8724      1.00000
    366      -2.8671      1.00000
    367      -2.8641      1.00000
    368      -2.8581      1.00000
    369      -0.6219      0.00000
    370      -0.6141      0.00000
    371      -0.6076      0.00000
    372      -0.6070      0.00000
    373      -0.6010      0.00000
    374      -0.5947      0.00000
 spin component 2
 k-point     1 :       0.1880    0.1870    0.5000
  band No.  band energies     occupation
    362      -2.8782      1.00000
    363      -2.8724      1.00000
    364      -2.8673      1.00000
    365      -2.8641      1.00000
    366      -2.8581      1.00000
    367      -1.4196      1.00000
    368      -0.6266      0.00000
    369      -0.6232      0.00000
    370      -0.6210      0.00000
    371      -0.6147      0.00000
    372      -0.6097      0.00000
    373      -0.6060      0.00000
```

The mean potential at the atoms differs from the perfect cell's so that −0.001 eV is added to each, and the perfect cell's highest filled level, −2.853 eV, is taken away. The shares are from VASP's projections on the atoms.

| Spin | Band | Level (eV) | Filling | Atoms spanned | Largest shares |
|---|---|---|---|---|---|
| up | 368 | −0.01 | 1.00 | 4.5 | Xe116 41%, Xe126 14%, Xe117 14% |
| up | 369 | 2.23 | 0.00 | 4 | O13 30%, O30 30%, O70 19% |
| down | 367 | 1.43 | 1.00 | 2.1 | N1 54%, O22 42% |
| down | 368 | 2.23 | 0.00 | 2.8 | O40 41%, O3 41%, O80 7% |

E_defect − E_perfect = −1385.5691 − (−1383.3709) = −2.198 eV.

With the second sampling of k the same atoms gave this.

```
   1 F= -.13855849E+04 E0= -.13855849E+04  d E =-.841917E-30  mag=     1.0000
```

There the difference is −1385.5849 − (−1383.3874) = −2.198 eV. The error bar is √(0.001² + 0.008²), which is rounded to 0.01 eV.

Against the pure elements, with E_F = 0, E_f = −2.198 + (−5.676) − (−8.919) = 1.05 ± 0.01 eV. It becomes 1.05 + (0.02) − (0.00) = 1.07 eV when As-rich and 1.05 + (0.02) − (0.00) = 1.07 eV when As-poor.

#### The F-on-O substitute, on site O12

##### Charge +1

VASP printed this energy after each step of the relaxation, in eV, and then these last iterations.

```
   1 F= -.13773510E+04 E0= -.13773510E+04  d E =-.126368E-17  mag=    -0.0000
   1 F= -.13787809E+04 E0= -.13787809E+04  d E =-.137878E+04  mag=     0.0002
   2 F= -.13786413E+04 E0= -.13786413E+04  d E =-.137864E+04  mag=     0.0000
   3 F= -.13788767E+04 E0= -.13788767E+04  d E =-.137888E+04  mag=     0.0000
   4 F= -.13788508E+04 E0= -.13788508E+04  d E =-.137885E+04  mag=     0.0000
   5 F= -.13788994E+04 E0= -.13788994E+04  d E =-.137890E+04  mag=    -0.0000
   6 F= -.13788789E+04 E0= -.13788789E+04  d E =-.137888E+04  mag=    -0.0000
   7 F= -.13789092E+04 E0= -.13789092E+04  d E =-.137891E+04  mag=    -0.0000
   8 F= -.13789071E+04 E0= -.13789071E+04  d E =-.137891E+04  mag=    -0.0000
   9 F= -.13789016E+04 E0= -.13789016E+04  d E =-.137890E+04  mag=    -0.0000
  10 F= -.13789001E+04 E0= -.13789001E+04  d E =-.137890E+04  mag=     0.0001
  11 F= -.13788925E+04 E0= -.13788925E+04  d E =-.137889E+04  mag=     0.0000
  12 F= -.13789040E+04 E0= -.13789040E+04  d E =-.137890E+04  mag=     0.0001
  13 F= -.13788961E+04 E0= -.13788961E+04  d E =-.137890E+04  mag=     0.0001
  14 F= -.13789059E+04 E0= -.13789059E+04  d E =-.137891E+04  mag=    -0.0000
   1 F= -.13789055E+04 E0= -.13789055E+04  d E =-.885101E-30  mag=     0.0000

       N       E                     dE             d eps       ncg     rms          rms(c)
DAV:   1    -0.137890553292E+04   -0.13789E+04   -0.59406E-04  1040   0.985E-02    0.254E-02
DAV:   2    -0.137890556206E+04   -0.29137E-04   -0.17900E-04   784   0.668E-02    0.223E-02
DAV:   3    -0.137890555481E+04    0.72507E-05   -0.65755E-05   784   0.528E-02    0.176E-02
DAV:   4    -0.137890553716E+04    0.17646E-04   -0.43609E-05   784   0.432E-02
   1 F= -.13789055E+04 E0= -.13789055E+04  d E =-.885101E-30  mag=     0.0000

  free  energy   TOTEN  =     -1378.90553716 eV
  energy  without entropy=    -1378.90553716  energy(sigma->0) =    -1378.90553716
```

At this charge every ion could keep its nominal one. It started from the perfect crystal's positions, slightly shaken. In 16 steps F fell by 1.55 eV, E0 ended at −1378.9055 eV, and the largest force ended at 0.413 eV/Å. The cell's moment is 0.00 μB, against 0.00 without the defect. The relaxation and the second sampling of k took 117 min of wall time on 16 CPU cores.

Its atoms are O 1 to 79, F 80, Al 81 to 96, As 97 to 112 and Xe 113 to 128. These are the relaxed atoms nearest to the defect, and any others that moved far, with the moments that VASP found in their spheres.

| Atom | From the defect (Å) | Offset x, y, z (Å) | Moved (Å) | Moment (μB) |
|---|---|---|---|---|
| F80 (the defect's) | 0.00 | 0.00 0.00 0.00 | 0.08 | 0.00 |
| As100 | 1.84 | 1.52 −0.84 −0.61 | 0.21 | 0.00 |
| Al84 | 1.84 | −1.51 0.89 −0.58 | 0.11 | 0.00 |
| O13 | 2.66 | 1.26 −0.71 −2.23 | 0.11 | 0.00 |
| O54 | 2.68 | 2.67 0.10 0.07 | 0.06 | 0.00 |
| O15 | 2.68 | 1.33 −2.32 0.08 | 0.04 | −0.01 |
| O1 | 2.75 | −1.34 0.78 −2.28 | 0.10 | 0.00 |
| O35 | 2.81 | −1.35 2.46 0.07 | 0.05 | 0.01 |
| O14 | 2.81 | −2.81 0.00 0.08 | 0.05 | 0.00 |
| O12 | 3.19 | −1.41 −2.35 −1.65 | 0.02 | −0.81 |
| O31 | 3.24 | 1.35 2.45 −1.65 | 0.01 | 0.81 |
| Xe119 | 3.73 | −1.36 −2.30 2.60 | 0.05 | 0.00 |
| Xe120 | 3.77 | 1.34 2.41 2.57 | 0.03 | 0.00 |
| O29 | 3.99 | −1.44 −2.37 −2.87 | 0.01 | −0.83 |

VASP's levels round the last filled one were these, in eV.

```
 spin component 1
 k-point     1 :       0.1880    0.1870    0.5000
  band No.  band energies     occupation
    363      -2.3938      1.00000
    364      -2.3686      1.00000
    365      -2.3630      1.00000
    366      -2.3508      1.00000
    367      -2.3438      1.00000
    368      -2.3358      1.00000
    369      -1.6135      0.00000
    370      -1.5398      0.00000
    371      -1.4277      0.00000
    372      -1.4014      0.00000
    373      -0.0675      0.00000
    374      -0.0622      0.00000
 spin component 2
 k-point     1 :       0.1880    0.1870    0.5000
  band No.  band energies     occupation
    363      -2.3936      1.00000
    364      -2.3686      1.00000
    365      -2.3629      1.00000
    366      -2.3510      1.00000
    367      -2.3437      1.00000
    368      -2.3358      1.00000
    369      -1.4940      0.00000
    370      -1.4724      0.00000
    371      -1.4299      0.00000
    372      -1.4087      0.00000
    373      -0.0698      0.00000
    374      -0.0629      0.00000
```

The mean potential at the atoms differs from the perfect cell's so that +0.140 eV is added to each, and the perfect cell's highest filled level, −2.853 eV, is taken away. The shares are from VASP's projections on the atoms.

| Spin | Band | Level (eV) | Filling | Atoms spanned | Largest shares |
|---|---|---|---|---|---|
| up | 363 | 0.60 | 1.00 | 6.4 | Xe114 28%, Xe122 19%, Xe121 12% |
| up | 364 | 0.62 | 1.00 | 8.1 | Xe114 16%, Xe122 15%, Xe125 15% |
| up | 365 | 0.63 | 1.00 | 7.2 | Xe117 22%, Xe125 15%, Xe122 15% |
| up | 366 | 0.64 | 1.00 | 6.5 | Xe122 26%, Xe117 21%, Xe124 12% |
| up | 367 | 0.65 | 1.00 | 6.6 | Xe125 26%, Xe122 17%, Xe114 15% |
| up | 368 | 0.66 | 1.00 | 4.5 | Xe114 37%, Xe125 23%, Xe121 11% |
| up | 369 | 1.38 | 0.00 | 2.2 | O69 50%, O51 46% |
| up | 370 | 1.45 | 0.00 | 2.1 | O69 49%, O51 47% |
| up | 371 | 1.57 | 0.00 | 2.1 | O29 49%, O12 48% |
| up | 372 | 1.59 | 0.00 | 2.1 | O29 49%, O12 48% |
| down | 363 | 0.60 | 1.00 | 6.2 | Xe114 29%, Xe122 20%, Xe121 11% |
| down | 364 | 0.62 | 1.00 | 8 | Xe114 17%, Xe122 15%, Xe116 14% |
| down | 365 | 0.63 | 1.00 | 7.1 | Xe117 22%, Xe122 15%, Xe113 15% |
| down | 366 | 0.64 | 1.00 | 6.7 | Xe122 25%, Xe117 22%, Xe124 12% |
| down | 367 | 0.65 | 1.00 | 6.5 | Xe125 27%, Xe122 19%, Xe114 13% |
| down | 368 | 0.66 | 1.00 | 4.5 | Xe114 38%, Xe125 22%, Xe121 11% |
| down | 369 | 1.50 | 0.00 | 2.2 | O49 49%, O71 47% |
| down | 370 | 1.52 | 0.00 | 2.2 | O49 49%, O71 47% |
| down | 371 | 1.56 | 0.00 | 2.1 | O10 49%, O31 48% |
| down | 372 | 1.58 | 0.00 | 2.2 | O10 48%, O31 47% |

VASP's potentials at the atoms were these, in eV.

```
       1 -81.3938       2 -83.2600       3 -79.8176       4 -79.6453       5 -79.6395
       6 -79.6398       7 -81.0665       8 -81.0251       9 -81.0163      10 -84.6013
      11 -79.8628      12 -84.6016      13 -82.2187      14 -81.3524      15 -82.2620
      16 -79.8595      17 -79.8312      18 -79.8269      19 -83.2566      20 -81.0185
      21 -83.2591      22 -79.8060      23 -79.6413      24 -79.6514      25 -79.6322
      26 -80.9585      27 -80.8648      28 -81.0128      29 -84.6078      30 -79.8674
      31 -84.5925      32 -81.1596      33 -81.1709      34 -81.0856      35 -81.3477
      36 -79.8278      37 -79.8353      38 -79.8390      39 -83.2569      40 -81.1943
      41 -83.2502      42 -79.8007      43 -79.6411      44 -79.6481      45 -79.6395
      46 -80.9600      47 -81.0184      48 -80.9702      49 -84.6674      50 -79.8571
      51 -84.7488      52 -81.1739      53 -81.1733      54 -82.2695      55 -81.0717
      56 -79.8271      57 -79.8384      58 -79.8359      59 -83.2422      60 -81.1915
      61 -83.2446      62 -79.8136      63 -79.6475      64 -79.6455      65 -79.6324
      66 -80.8802      67 -80.9703      68 -80.8692      69 -84.7556      70 -79.8605
      71 -84.6614      72 -81.0946      73 -81.0426      74 -81.0959      75 -81.0909
      76 -79.8521      77 -79.8448      78 -79.8243      79 -83.2485      80 -88.9478
      81 -84.3179      82 -82.7058      83 -82.8730      84 -85.0554      85 -83.9887
      86 -82.7099      87 -82.8612      88 -84.0136      89 -83.9972      90 -82.7053
      91 -82.8594      92 -84.4320      93 -83.9654      94 -82.7053      95 -82.8719
      96 -84.4288      97 -63.0489      98 -61.6184      99 -61.7887     100 -64.5422
     101 -62.8381     102 -61.6132     103 -61.7866     104 -63.1232     105 -62.9665
     106 -61.6125     107 -61.7835     108 -63.1250     109 -62.9647     110 -61.6155
     111 -61.7855     112 -63.0010     113   4.0083     114   4.2275     115   3.5114
     116   4.0008     117   4.2326     118   3.5041     119   3.2729     120   3.2668
     121   4.0069     122   4.2311     123   3.5187     124   4.0120     125   4.2278
     126   3.5193     127   3.2987     128   3.3882
```

The point-charge model gives +0.282 eV for the images. Beyond 5.54 Å the 86 far atoms' potentials differ from the model's by −0.072 V, with a scatter of 0.345 V. So E_corr = 0.282 − (+1)(−0.072) = +0.354 eV.

E_defect − E_perfect = −1378.9055 − (−1383.3709) = 4.465 eV.

With the second sampling of k the same atoms gave this.

```
   1 F= -.13789202E+04 E0= -.13789202E+04  d E =-.116055E-37  mag=    -0.0000
```

There the difference is −1378.9202 − (−1383.3874) = 4.467 eV. The error bar is √(0.002² + 0.345² + 0.010²), which is rounded to 0.35 eV.

Against the pure elements, with E_F = 0, E_f = 4.465 + (0.354) + (−5.676) − (−2.857) + (+1)(−2.857) = −0.86 ± 0.35 eV. It becomes −0.86 + (0.02) − (−2.21) = 1.38 eV when As-rich and −0.86 + (0.02) − (−2.32) = 1.48 eV when As-poor.

##### Charge 0

VASP printed this energy after each step of the relaxation, in eV, and then these last iterations.

```
   1 F= -.13797733E+04 E0= -.13797733E+04  d E =-.307249E-15  mag=     1.0000
   1 F= -.13805793E+04 E0= -.13805793E+04  d E =-.138058E+04  mag=     1.0000
   2 F= -.13805926E+04 E0= -.13805926E+04  d E =-.138059E+04  mag=     1.0000
   3 F= -.13808257E+04 E0= -.13808257E+04  d E =-.138083E+04  mag=     1.0000
   4 F= -.13807960E+04 E0= -.13807960E+04  d E =-.138080E+04  mag=     1.0000
   5 F= -.13808645E+04 E0= -.13808645E+04  d E =-.138086E+04  mag=     1.0000
   6 F= -.13808717E+04 E0= -.13808717E+04  d E =-.138087E+04  mag=     1.0000
   7 F= -.13808755E+04 E0= -.13808755E+04  d E =-.138088E+04  mag=     1.0000
   8 F= -.13808816E+04 E0= -.13808816E+04  d E =-.138088E+04  mag=     1.0000
   9 F= -.13808839E+04 E0= -.13808839E+04  d E =-.138088E+04  mag=     1.0000
  10 F= -.13808889E+04 E0= -.13808889E+04  d E =-.138089E+04  mag=     1.0000
  11 F= -.13808851E+04 E0= -.13808851E+04  d E =-.138089E+04  mag=     1.0000
  12 F= -.13808889E+04 E0= -.13808889E+04  d E =-.138089E+04  mag=     1.0000
  13 F= -.13808839E+04 E0= -.13808839E+04  d E =-.138088E+04  mag=     1.0000
  14 F= -.13808870E+04 E0= -.13808870E+04  d E =-.138089E+04  mag=     1.0000
  15 F= -.13808793E+04 E0= -.13808793E+04  d E =-.138088E+04  mag=     1.0000
  16 F= -.13808854E+04 E0= -.13808854E+04  d E =-.138089E+04  mag=     1.0000
   1 F= -.13808854E+04 E0= -.13808854E+04  d E =-.187588E-24  mag=     1.0000

       N       E                     dE             d eps       ncg     rms          rms(c)
DAV:   1    -0.138088544392E+04   -0.13809E+04   -0.61216E-04  1056   0.857E-02    0.335E-02
DAV:   2    -0.138088545699E+04   -0.13070E-04   -0.18512E-04   816   0.645E-02    0.287E-02
DAV:   3    -0.138088543758E+04    0.19401E-04   -0.49280E-05   792   0.475E-02    0.204E-02
DAV:   4    -0.138088542297E+04    0.14610E-04   -0.62229E-05   792   0.417E-02
   1 F= -.13808854E+04 E0= -.13808854E+04  d E =-.187588E-24  mag=     1.0000

  free  energy   TOTEN  =     -1380.88542297 eV
  energy  without entropy=    -1380.88542297  energy(sigma->0) =    -1380.88542297
```

It has 1 electron more than the nominal charges would give. It started from PET-MAD's structure, with the bonds round one or two ions bent to hold the extra charge, slightly shaken. In 18 steps F fell by 1.11 eV, E0 ended at −1380.8854 eV, and the largest force ended at 0.216 eV/Å. The cell's moment is 1.00 μB, against 0.00 without the defect. The relaxation and the second sampling of k took 107 min of wall time on 16 CPU cores.

Its atoms are O 1 to 79, F 80, Al 81 to 96, As 97 to 112 and Xe 113 to 128. These are the relaxed atoms nearest to the defect, and any others that moved far, with the moments that VASP found in their spheres.

| Atom | From the defect (Å) | Offset x, y, z (Å) | Moved (Å) | Moment (μB) |
|---|---|---|---|---|
| F80 (the defect's) | 0.00 | 0.00 0.00 0.00 | 0.13 | 0.00 |
| Al84 | 1.69 | −1.39 0.80 −0.54 | 0.13 | 0.00 |
| As100 | 2.41 | 1.96 −1.14 −0.82 | 0.86 | 0.01 |
| O13 | 2.64 | 1.20 −0.71 −2.24 | 0.09 | 0.00 |
| O54 | 2.70 | 2.70 0.06 0.08 | 0.09 | 0.00 |
| O15 | 2.71 | 1.29 −2.38 0.07 | 0.07 | −0.01 |
| O14 | 2.80 | −2.80 −0.02 0.07 | 0.15 | 0.00 |
| O35 | 2.80 | −1.39 2.44 0.07 | 0.11 | 0.01 |
| O1 | 2.82 | −1.46 0.83 −2.27 | 0.05 | 0.00 |
| O31 | 3.20 | 1.27 2.43 −1.64 | 0.03 | 0.83 |
| O12 | 3.22 | −1.48 −2.34 −1.64 | 0.03 | −0.83 |
| Xe120 | 3.73 | 1.25 2.39 2.58 | 0.05 | 0.00 |
| Xe119 | 3.74 | −1.41 −2.33 2.56 | 0.08 | 0.00 |
| O10 | 3.98 | 1.28 2.45 −2.86 | 0.02 | 0.82 |
| O51 | 4.34 | 3.53 −2.06 −1.44 | 0.61 | −0.28 |
| O69 | 5.04 | 3.65 −2.11 −2.76 | 0.46 | −0.55 |

VASP's levels round the last filled one were these, in eV.

```
 spin component 1
 k-point     1 :       0.1880    0.1870    0.5000
  band No.  band energies     occupation
    364      -2.8680      1.00000
    365      -2.8616      1.00000
    366      -2.8592      1.00000
    367      -2.8552      1.00000
    368      -2.8461      1.00000
    369      -2.4806      1.00000
    370      -0.7034      0.00000
    371      -0.6476      0.00000
    372      -0.6401      0.00000
    373      -0.6313      0.00000
    374      -0.6262      0.00000
    375      -0.4997      0.00000
 spin component 2
 k-point     1 :       0.1880    0.1870    0.5000
  band No.  band energies     occupation
    363      -2.8837      1.00000
    364      -2.8663      1.00000
    365      -2.8606      1.00000
    366      -2.8581      1.00000
    367      -2.8516      1.00000
    368      -2.8453      1.00000
    369      -0.6747      0.00000
    370      -0.6649      0.00000
    371      -0.6569      0.00000
    372      -0.6483      0.00000
    373      -0.6412      0.00000
    374      -0.6361      0.00000
```

The mean potential at the atoms differs from the perfect cell's so that +0.007 eV is added to each, and the perfect cell's highest filled level, −2.853 eV, is taken away. The shares are from VASP's projections on the atoms.

| Spin | Band | Level (eV) | Filling | Atoms spanned | Largest shares |
|---|---|---|---|---|---|
| up | 369 | 0.38 | 1.00 | 2.6 | O69 58%, O51 20%, As100 6% |
| up | 370 | 2.16 | 0.00 | 2 | O69 63%, O51 31% |
| down | 368 | 0.02 | 1.00 | 5.5 | Xe121 30%, Xe118 26%, Xe117 11% |
| down | 369 | 2.19 | 0.00 | 2.1 | O49 49%, O71 48% |

E_defect − E_perfect = −1380.8854 − (−1383.3709) = 2.485 eV.

With the second sampling of k the same atoms gave this.

```
   1 F= -.13809003E+04 E0= -.13809003E+04  d E =-.231043E-17  mag=     1.0000
```

There the difference is −1380.9003 − (−1383.3874) = 2.487 eV. The error bar is √(0.002² + 0.009²), which is rounded to 0.01 eV.

Against the pure elements, with E_F = 0, E_f = 2.485 + (−5.676) − (−2.857) = −0.33 ± 0.01 eV. It becomes −0.33 + (0.02) − (−2.21) = 1.90 eV when As-rich and −0.33 + (0.02) − (−2.32) = 2.01 eV when As-poor.

##### Its transition levels

Its lowest states cross where E_F = (−0.33 − (−0.86))/1 = 0.52 eV, from +1 to 0. This leaves out charge −1, for which no run reached a usable energy, and which could add a level or replace one.

#### The Mo-on-As substitute, on site As7

##### Charge +1

VASP printed this energy after each step of the relaxation, in eV, and then these last iterations.

```
   1 F= -.13943944E+04 E0= -.13943944E+04  d E =-.129000E-14  mag=    -0.0000
   1 F= -.13939304E+04 E0= -.13939304E+04  d E =-.239402E-57  mag=     7.9990
   1 F= -.13955018E+04 E0= -.13955018E+04  d E =-.596187E-49  mag=     8.0001
   1 F= -.13954119E+04 E0= -.13954119E+04  d E =-.968788E-45  mag=     7.9996
   1 F= -.13956306E+04 E0= -.13956306E+04  d E =-.438412E-22  mag=     8.0000
   1 F= -.13956471E+04 E0= -.13956471E+04  d E =-.382622E-14  mag=     8.0000
   1 F= -.13956745E+04 E0= -.13956745E+04  d E =-.429243E-33  mag=     8.0000
   1 F= -.13956693E+04 E0= -.13956693E+04  d E =-.119734E-26  mag=     8.0000
   1 F= -.13956920E+04 E0= -.13956920E+04  d E =-.166368E-38  mag=     8.0000
   1 F= -.13956395E+04 E0= -.13956395E+04  d E =-.755714E-36  mag=     7.9996
   1 F= -.13956988E+04 E0= -.13956988E+04  d E =-.292917E-43  mag=     7.9991
   1 F= -.13956780E+04 E0= -.13956780E+04  d E =-.287687E-26  mag=     8.0000
   1 F= -.13957014E+04 E0= -.13957014E+04  d E =-.310379E-32  mag=     8.0000
   1 F= -.13956892E+04 E0= -.13956892E+04  d E =-.112000E-34  mag=     8.0000
   1 F= -.13956817E+04 E0= -.13956817E+04  d E =-.428964E-19  mag=     8.0000
   1 F= -.13956851E+04 E0= -.13956851E+04  d E =-.927012E-30  mag=     7.9998
   1 F= -.13956926E+04 E0= -.13956926E+04  d E =-.166559E-42  mag=     8.0000
   1 F= -.13956880E+04 E0= -.13956880E+04  d E =-.812174E-44  mag=     8.0000

       N       E                     dE             d eps       ncg     rms          rms(c)
...
DAV:   9    -0.139567354860E+04    0.93199E-03   -0.50616E-02  2360   0.454E-01    0.389E-01
DAV:  10    -0.139567100341E+04    0.25452E-02   -0.15127E-02  2392   0.270E-01    0.301E-01
DAV:  11    -0.139568201636E+04   -0.11013E-01   -0.33900E-02  2240   0.444E-01    0.158E-01
DAV:  12    -0.139568730667E+04   -0.52903E-02   -0.34566E-02  2472   0.389E-01    0.170E-01
DAV:  13    -0.139568808969E+04   -0.78303E-03   -0.96182E-03  2240   0.188E-01    0.149E-01
DAV:  14    -0.139568797135E+04    0.11835E-03   -0.21626E-03  1416   0.104E-01
   1 F= -.13956880E+04 E0= -.13956880E+04  d E =-.812174E-44  mag=     8.0000

  free  energy   TOTEN  =     -1395.68797135 eV
  energy  without entropy=    -1395.68797135  energy(sigma->0) =    -1395.68797135
```

At this charge every ion could keep its nominal one. It started from the perfect crystal's positions, slightly shaken. In 18 steps F fell by 1.29 eV, E0 ended at −1395.6880 eV, and the largest force ended at 0.232 eV/Å. The cell's moment is 8.00 μB, against 0.00 without the defect. The relaxation and the second sampling of k took 234 min of wall time on 16 CPU cores.

Its atoms are O 1 to 80, Al 81 to 96, As 97 to 111, Mo 112 and Xe 113 to 128. These are the relaxed atoms nearest to the defect, and any others that moved far, with the moments that VASP found in their spheres.

| Atom | From the defect (Å) | Offset x, y, z (Å) | Moved (Å) | Moment (μB) |
|---|---|---|---|---|
| Mo112 (the defect's) | 0.00 | 0.00 0.00 0.00 | 0.02 | 0.00 |
| O77 | 1.75 | 1.40 −0.87 −0.58 | 0.09 | 0.00 |
| O31 | 1.75 | 0.00 0.00 1.75 | 0.05 | 0.00 |
| O38 | 1.75 | −1.46 −0.78 −0.59 | 0.10 | 0.00 |
| O79 | 1.75 | 0.05 1.65 −0.59 | 0.08 | 0.01 |
| Al95 | 3.31 | 2.88 −1.64 0.04 | 0.11 | 0.00 |
| Al87 | 3.31 | −2.86 −1.67 0.05 | 0.13 | 0.00 |
| Al91 | 3.32 | −0.01 3.32 0.04 | 0.11 | 0.00 |
| O80 | 3.36 | −2.73 1.58 1.16 | 0.04 | 0.81 |
| O40 | 3.37 | 2.74 1.59 1.15 | 0.04 | 0.81 |
| O20 | 3.38 | 0.00 −3.17 1.16 | 0.01 | −0.81 |
| Al86 | 3.57 | 0.00 0.00 3.57 | 0.13 | 0.00 |
| O23 | 3.60 | −2.72 −1.56 1.77 | 0.05 | 0.00 |
| O43 | 3.60 | 0.01 3.14 1.76 | 0.07 | 0.00 |

VASP's levels round the last filled one were these, in eV.

```
 spin component 1
 k-point     1 :       0.1880    0.1870    0.5000
  band No.  band energies     occupation
    370      -2.3967      1.00000
    371      -2.3789      1.00000
    372      -2.3708      1.00000
    373      -2.3608      1.00000
    374      -2.3377      1.00000
    375      -2.3342      1.00000
    376      -1.4562      0.00000
    377      -1.4012      0.00000
    378      -0.4518      0.00000
    379      -0.4332      0.00000
    380      -0.0573      0.00000
    381      -0.0558      0.00000
 spin component 2
 k-point     1 :       0.1880    0.1870    0.5000
  band No.  band energies     occupation
    362      -2.3969      1.00000
    363      -2.3789      1.00000
    364      -2.3714      1.00000
    365      -2.3608      1.00000
    366      -2.3376      1.00000
    367      -2.3345      1.00000
    368      -1.4648      0.00000
    369      -1.4577      0.00000
    370      -1.4531      0.00000
    371      -1.4392      0.00000
    372      -1.3932      0.00000
    373      -1.3854      0.00000
```

The mean potential at the atoms differs from the perfect cell's so that +0.098 eV is added to each, and the perfect cell's highest filled level, −2.853 eV, is taken away. The shares are from VASP's projections on the atoms.

| Spin | Band | Level (eV) | Filling | Atoms spanned | Largest shares |
|---|---|---|---|---|---|
| up | 370 | 0.55 | 1.00 | 7.3 | Xe118 25%, Xe126 16%, Xe123 13% |
| up | 371 | 0.57 | 1.00 | 5.6 | Xe115 27%, Xe121 23%, Xe123 19% |
| up | 372 | 0.58 | 1.00 | 7 | Xe115 23%, Xe116 18%, Xe118 16% |
| up | 373 | 0.59 | 1.00 | 6.3 | Xe123 30%, Xe113 16%, Xe115 11% |
| up | 374 | 0.61 | 1.00 | 5.3 | Xe118 28%, Xe126 26%, Xe124 13% |
| up | 375 | 0.62 | 1.00 | 5 | Xe126 32%, Xe118 25%, Xe124 13% |
| up | 376 | 1.50 | 0.00 | 2.2 | O22 49%, O20 47% |
| up | 377 | 1.55 | 0.00 | 2.1 | O22 49%, O20 48% |
| down | 362 | 0.55 | 1.00 | 7.5 | Xe118 23%, Xe126 17%, Xe123 14% |
| down | 363 | 0.57 | 1.00 | 5.6 | Xe115 27%, Xe121 22%, Xe123 20% |
| down | 364 | 0.58 | 1.00 | 6.9 | Xe115 23%, Xe116 18%, Xe118 18% |
| down | 365 | 0.59 | 1.00 | 6.3 | Xe123 30%, Xe113 16%, Xe115 12% |
| down | 366 | 0.61 | 1.00 | 5.3 | Xe126 31%, Xe118 24%, Xe113 14% |
| down | 367 | 0.62 | 1.00 | 5 | Xe118 30%, Xe126 27%, Xe124 15% |
| down | 368 | 1.49 | 0.00 | 5.7 | O2 22%, O40 21%, O62 19% |
| down | 369 | 1.49 | 0.00 | 4.3 | O62 28%, O60 27%, O2 20% |
| down | 370 | 1.50 | 0.00 | 4.1 | O62 32%, O60 31%, O42 15% |
| down | 371 | 1.51 | 0.00 | 5.1 | O42 29%, O80 27%, O2 11% |
| down | 372 | 1.56 | 0.00 | 2.8 | O2 42%, O40 41%, O62 6% |
| down | 373 | 1.57 | 0.00 | 2.6 | O42 44%, O80 43%, O62 4% |

VASP's potentials at the atoms were these, in eV.

```
       1 -79.8017       2 -84.6117       3 -80.9642       4 -80.8081       5 -80.9141
       6 -80.8039       7 -79.6593       8 -79.6594       9 -79.6573      10 -83.2516
      11 -81.0712      12 -83.2512      13 -79.8580      14 -79.8136      15 -79.8147
      16 -79.8078      17 -80.9810      18 -81.0711      19 -81.0608      20 -84.6057
      21 -79.8090      22 -84.6105      23 -81.1960      24 -80.9137      25 -81.0373
      26 -80.9014      27 -79.6679      28 -79.6677      29 -79.6445      30 -83.2547
      31 -82.4529      32 -83.2474      33 -79.8642      34 -79.8104      35 -79.8188
      36 -79.8035      37 -81.0558      38 -82.1571      39 -80.9603      40 -84.6064
      41 -79.8047      42 -84.6052      43 -81.2001      44 -80.9138      45 -80.8137
      46 -81.0265      47 -79.6612      48 -79.6562      49 -79.6627      50 -83.2530
      51 -81.0764      52 -83.2505      53 -79.8658      54 -79.8051      55 -79.8031
      56 -79.8130      57 -81.0561      58 -80.9703      59 -81.0636      60 -84.6265
      61 -79.8079      62 -84.6323      63 -81.2081      64 -81.0380      65 -80.9136
      66 -80.9075      67 -79.6775      68 -79.6688      69 -79.6581      70 -83.2528
      71 -81.0766      72 -83.2493      73 -79.8642      74 -79.8143      75 -79.8119
      76 -79.8030      77 -82.1930      78 -81.0669      79 -82.1510      80 -84.6004
      81 -82.7149      82 -83.9139      83 -83.9170      84 -82.8509      85 -82.7304
      86 -84.2973      87 -84.2751      88 -82.8548      89 -82.7238      90 -83.9113
      91 -84.2702      92 -82.8473      93 -82.7236      94 -83.9163      95 -84.2907
      96 -82.8526      97 -61.6273      98 -62.7710      99 -62.9418     100 -61.7712
     101 -61.6315     102 -62.9435     103 -61.7723     104 -61.6258     105 -62.9350
     106 -62.9411     107 -61.7701     108 -61.6291     109 -62.9429     110 -62.9435
     111 -61.7730     112 -82.8466     113   4.0148     114   3.5308     115   4.2079
     116   4.0027     117   3.5270     118   4.2136     119   3.3466     120   3.3542
     121   3.9890     122   3.5458     123   4.2072     124   3.9999     125   3.5574
     126   4.2152     127   3.3558     128   3.4699
```

The point-charge model gives +0.282 eV for the images. Beyond 5.54 Å the 92 far atoms' potentials differ from the model's by −0.063 V, with a scatter of 0.287 V. So E_corr = 0.282 − (+1)(−0.063) = +0.345 eV.

E_defect − E_perfect = −1395.6880 − (−1383.3709) = −12.317 eV.

With the second sampling of k the same atoms gave this.

```
   1 F= -.13957037E+04 E0= -.13957037E+04  d E =-.106053E-19  mag=     8.0002
```

There the difference is −1395.7037 − (−1383.3874) = −12.316 eV. The error bar is √(0.001² + 0.287² + 0.019²), which is rounded to 0.29 eV.

Against the pure elements, with E_F = 0, E_f = −12.317 + (0.345) + (−14.596) − (−25.887) + (+1)(−2.857) = −3.54 ± 0.29 eV. It becomes −3.54 + (−4.53) − (−8.66) = 0.59 eV when As-rich and −3.54 + (−4.85) − (−8.66) = 0.27 eV when As-poor.

#### The Ga-on-Xe substitute, on site Xe8

##### Charge +1

VASP printed this energy after each step of the relaxation, in eV, and then these last iterations.

```
   1 F= -.13691848E+04 E0= -.13691848E+04  d E =-.210599E-30  mag=    -0.0000
   1 F= -.13682847E+04 E0= -.13682847E+04  d E =-.136828E+04  mag=     0.0000
   2 F= -.13694980E+04 E0= -.13694980E+04  d E =-.136950E+04  mag=    -0.0000
   3 F= -.13694302E+04 E0= -.13694302E+04  d E =-.136943E+04  mag=    -0.0000
   4 F= -.13695380E+04 E0= -.13695380E+04  d E =-.136954E+04  mag=    -0.0000
   5 F= -.13695577E+04 E0= -.13695577E+04  d E =-.136956E+04  mag=     0.0000
   6 F= -.13695593E+04 E0= -.13695593E+04  d E =-.136956E+04  mag=    -0.0000
   7 F= -.13695681E+04 E0= -.13695681E+04  d E =-.136957E+04  mag=     0.0000
   8 F= -.13695854E+04 E0= -.13695854E+04  d E =-.136959E+04  mag=     0.0000
   9 F= -.13696175E+04 E0= -.13696175E+04  d E =-.136962E+04  mag=    -0.0000
  10 F= -.13696348E+04 E0= -.13696348E+04  d E =-.136963E+04  mag=    -0.0000
  11 F= -.13696403E+04 E0= -.13696403E+04  d E =-.136964E+04  mag=    -0.0000
  12 F= -.13696982E+04 E0= -.13696982E+04  d E =-.136970E+04  mag=    -0.0000
  13 F= -.13696955E+04 E0= -.13696955E+04  d E =-.136970E+04  mag=     0.0000
  14 F= -.13697170E+04 E0= -.13697170E+04  d E =-.136972E+04  mag=     0.0000
  15 F= -.13697175E+04 E0= -.13697175E+04  d E =-.136972E+04  mag=     0.0000
  16 F= -.13697312E+04 E0= -.13697312E+04  d E =-.136973E+04  mag=     0.0000
  17 F= -.13697434E+04 E0= -.13697434E+04  d E =-.136974E+04  mag=     0.0000
  18 F= -.13697475E+04 E0= -.13697475E+04  d E =-.136975E+04  mag=     0.0000
  19 F= -.13697566E+04 E0= -.13697566E+04  d E =-.136976E+04  mag=     0.0000
  20 F= -.13697583E+04 E0= -.13697583E+04  d E =-.136976E+04  mag=     0.0000
  21 F= -.13697575E+04 E0= -.13697575E+04  d E =-.136976E+04  mag=    -0.0000
  22 F= -.13697613E+04 E0= -.13697613E+04  d E =-.136976E+04  mag=    -0.0000
  23 F= -.13697590E+04 E0= -.13697590E+04  d E =-.136976E+04  mag=    -0.0000
  24 F= -.13697592E+04 E0= -.13697592E+04  d E =-.136976E+04  mag=     0.0000
  25 F= -.13697560E+04 E0= -.13697560E+04  d E =-.136976E+04  mag=     0.0000
  26 F= -.13697610E+04 E0= -.13697610E+04  d E =-.136976E+04  mag=     0.0000
   1 F= -.13697611E+04 E0= -.13697611E+04  d E =-.103750E-11  mag=    -0.0000

       N       E                     dE             d eps       ncg     rms          rms(c)
DAV:   1    -0.136976110494E+04   -0.13698E+04   -0.37431E-04   872   0.949E-02    0.262E-02
DAV:   2    -0.136976110773E+04   -0.27891E-05   -0.14764E-04   816   0.691E-02    0.171E-02
DAV:   3    -0.136976110453E+04    0.31992E-05   -0.68598E-05   816   0.506E-02    0.119E-02
DAV:   4    -0.136976110756E+04   -0.30276E-05   -0.43849E-05   816   0.438E-02
   1 F= -.13697611E+04 E0= -.13697611E+04  d E =-.103750E-11  mag=    -0.0000

  free  energy   TOTEN  =     -1369.76110756 eV
  energy  without entropy=    -1369.76110756  energy(sigma->0) =    -1369.76110756
```

At this charge every ion could keep its nominal one. It started from the perfect crystal's positions, slightly shaken. In 28 steps F fell by 0.58 eV, E0 ended at −1369.7611 eV, and the largest force ended at 0.266 eV/Å. The cell's moment is 0.00 μB, against 0.00 without the defect. The relaxation and the second sampling of k took 183 min of wall time on 16 CPU cores.

Its atoms are O 1 to 80, Al 81 to 96, Ga 97, As 98 to 113 and Xe 114 to 128. These are the relaxed atoms nearest to the defect, and any others that moved far, with the moments that VASP found in their spheres.

| Atom | From the defect (Å) | Offset x, y, z (Å) | Moved (Å) | Moment (μB) |
|---|---|---|---|---|
| Ga97 (the defect's) | 0.00 | 0.00 0.00 0.00 | 1.19 | 0.00 |
| O17 | 2.44 | −0.84 −1.66 1.58 | 0.16 | 0.00 |
| O19 | 2.72 | −2.12 0.60 1.58 | 0.10 | 0.00 |
| O58 | 2.94 | 1.85 −1.64 1.58 | 0.10 | 0.00 |
| As100 | 3.32 | −2.26 −0.96 2.24 | 0.02 | 0.00 |
| Al83 | 3.47 | 0.54 −2.59 2.26 | 0.04 | 0.00 |
| O20 | 3.49 | 0.53 0.65 3.39 | 0.05 | −0.81 |
| O38 | 3.50 | −0.82 3.01 1.58 | 0.11 | 0.00 |
| O59 | 3.69 | 3.28 0.61 1.59 | 0.07 | −0.01 |
| O14 | 3.86 | −0.85 −1.77 −3.33 | 0.07 | 0.00 |
| O77 | 3.87 | 1.86 3.00 1.59 | 0.04 | 0.00 |
| Al87 | 3.88 | −2.25 2.25 2.23 | 0.02 | 0.00 |
| As108 | 4.05 | 3.27 −0.95 2.18 | 0.03 | 0.00 |
| O36 | 4.07 | −2.25 0.66 −3.33 | 0.04 | 0.01 |

VASP's levels round the last filled one were these, in eV.

```
 spin component 1
 k-point     1 :       0.1880    0.1870    0.5000
  band No.  band energies     occupation
    365      -2.3613      1.00000
    366      -2.3380      1.00000
    367      -2.3260      1.00000
    368      -2.3251      1.00000
    369      -2.3123      1.00000
    370      -2.3014      1.00000
    371      -1.1445      0.00000
    372      -1.1356      0.00000
    373      -1.1048      0.00000
    374      -1.0825      0.00000
    375      -0.2712      0.00000
    376      -0.2645      0.00000
 spin component 2
 k-point     1 :       0.1880    0.1870    0.5000
  band No.  band energies     occupation
    365      -2.3614      1.00000
    366      -2.3381      1.00000
    367      -2.3260      1.00000
    368      -2.3251      1.00000
    369      -2.3123      1.00000
    370      -2.3013      1.00000
    371      -1.1141      0.00000
    372      -1.0985      0.00000
    373      -1.0867      0.00000
    374      -1.0693      0.00000
    375      -0.2590      0.00000
    376      -0.2478      0.00000
```

The mean potential at the atoms differs from the perfect cell's so that +0.054 eV is added to each, and the perfect cell's highest filled level, −2.853 eV, is taken away. The shares are from VASP's projections on the atoms.

| Spin | Band | Level (eV) | Filling | Atoms spanned | Largest shares |
|---|---|---|---|---|---|
| up | 365 | 0.55 | 1.00 | 8.6 | Xe121 17%, Xe119 16%, Xe126 15% |
| up | 366 | 0.57 | 1.00 | 9 | Xe124 17%, Xe123 15%, Xe114 13% |
| up | 367 | 0.58 | 1.00 | 6.4 | Xe117 27%, Xe119 19%, Xe126 16% |
| up | 368 | 0.58 | 1.00 | 7.4 | Xe121 22%, Xe119 19%, Xe116 12% |
| up | 369 | 0.59 | 1.00 | 6.6 | Xe126 29%, Xe124 16%, Xe114 12% |
| up | 370 | 0.61 | 1.00 | 5.9 | Xe116 28%, Xe114 19%, Xe121 16% |
| up | 371 | 1.76 | 0.00 | 2.4 | O22 47%, O20 45%, O62 3% |
| up | 372 | 1.77 | 0.00 | 2.2 | O22 49%, O20 47% |
| up | 373 | 1.80 | 0.00 | 2.5 | O62 46%, O60 44%, O22 4% |
| up | 374 | 1.82 | 0.00 | 2.1 | O62 49%, O60 48% |
| down | 365 | 0.55 | 1.00 | 8.6 | Xe121 17%, Xe119 16%, Xe126 15% |
| down | 366 | 0.57 | 1.00 | 9.1 | Xe124 16%, Xe123 15%, Xe114 12% |
| down | 367 | 0.58 | 1.00 | 6.6 | Xe117 27%, Xe119 18%, Xe126 16% |
| down | 368 | 0.58 | 1.00 | 7.2 | Xe121 22%, Xe119 21%, Xe124 12% |
| down | 369 | 0.59 | 1.00 | 6.5 | Xe126 29%, Xe124 16%, Xe114 12% |
| down | 370 | 0.61 | 1.00 | 5.8 | Xe116 29%, Xe114 19%, Xe121 17% |
| down | 371 | 1.79 | 0.00 | 2.7 | O2 44%, O40 42%, O42 6% |
| down | 372 | 1.81 | 0.00 | 3.1 | O42 40%, O80 39%, O2 9% |
| down | 373 | 1.82 | 0.00 | 4 | O2 30%, O40 30%, O42 19% |
| down | 374 | 1.84 | 0.00 | 3.8 | O42 34%, O80 33%, O2 15% |

VASP's potentials at the atoms were these, in eV.

```
       1 -80.0242       2 -84.2905       3 -80.8854       4 -80.6166       5 -80.5846
       6 -80.6041       7 -79.8256       8 -79.8360       9 -79.8246      10 -83.4421
      11 -81.2715      12 -83.4539      13 -80.1042      14 -80.1627      15 -80.0444
      16 -80.0813      17 -81.6102      18 -81.2194      19 -81.4016      20 -84.3428
      21 -79.9823      22 -84.3413      23 -80.8075      24 -80.5842      25 -80.5758
      26 -80.5876      27 -79.8189      28 -79.8285      29 -79.8128      30 -83.4587
      31 -80.8229      32 -83.4405      33 -80.0892      34 -80.0567      35 -80.0827
      36 -80.1081      37 -80.8613      38 -80.9404      39 -80.8945      40 -84.2823
      41 -79.9942      42 -84.2791      43 -80.7476      44 -80.5733      45 -80.6054
      46 -80.5361      47 -79.8312      48 -79.8213      49 -79.7996      50 -83.4450
      51 -80.9248      52 -83.4556      53 -80.0806      54 -80.0355      55 -80.1220
      56 -80.0179      57 -80.9190      58 -81.1818      59 -80.9343      60 -84.2804
      61 -79.9833      62 -84.2867      63 -80.7140      64 -80.5435      65 -80.5421
      66 -80.5461      67 -79.8093      68 -79.8123      69 -79.8221      70 -83.4593
      71 -80.8168      72 -83.4419      73 -80.0482      74 -80.0458      75 -80.0380
      76 -80.0530      77 -80.8486      78 -80.7890      79 -80.8232      80 -84.2735
      81 -82.9033      82 -83.7570      83 -84.1839      84 -83.1232      85 -82.9023
      86 -83.6155      87 -84.0305      88 -83.0569      89 -82.8974      90 -83.6613
      91 -84.0153      92 -83.0798      93 -82.8697      94 -83.6245      95 -83.8256
      96 -83.0790      97 -76.8184      98 -61.8117      99 -62.6040     100 -63.2934
     101 -62.0670     102 -61.7977     103 -62.5667     104 -62.7999     105 -62.0280
     106 -61.7987     107 -62.5397     108 -62.9286     109 -61.9814     110 -61.7920
     111 -62.5170     112 -62.7734     113 -61.9951     114   4.1219     115   3.7835
     116   4.1847     117   4.1175     118   3.7690     119   4.1862     120   3.2449
     121   4.1220     122   3.7765     123   4.1819     124   4.1222     125   3.7874
     126   4.1848     127   3.3207     128   3.2968
```

The point-charge model gives +0.282 eV for the images. Beyond 5.54 Å the 87 far atoms' potentials differ from the model's by +0.018 V, with a scatter of 0.299 V. So E_corr = 0.282 − (+1)(0.018) = +0.264 eV.

E_defect − E_perfect = −1369.7611 − (−1383.3709) = 13.610 eV.

With the second sampling of k the same atoms gave this.

```
   1 F= -.13697770E+04 E0= -.13697770E+04  d E =-.242383E-23  mag=    -0.0000
```

There the difference is −1369.7770 − (−1383.3874) = 13.610 eV. The error bar is √(0.001² + 0.299² + 0.006²), which is rounded to 0.30 eV.

Against the pure elements, with E_F = 0, E_f = 13.610 + (0.264) + (−23.524) − (−11.032) + (+1)(−2.857) = −1.47 ± 0.30 eV. It becomes −1.47 + (0.02) − (−5.49) = 4.04 eV when As-rich and −1.47 + (0.02) − (−5.49) = 4.04 eV when As-poor.

#### The H interstitial, from void 3

##### Charge +1

VASP printed this energy after each step of the relaxation, in eV, and then these last iterations.

```
   1 F= -.13832449E+04 E0= -.13832449E+04  d E =-.323002E-41  mag=    -0.0000
   1 F= -.13842984E+04 E0= -.13842984E+04  d E =-.138430E+04  mag=    -0.0001
   2 F= -.13850659E+04 E0= -.13850659E+04  d E =-.138507E+04  mag=     0.0001
   3 F= -.13851630E+04 E0= -.13851630E+04  d E =-.138516E+04  mag=     0.0001
   4 F= -.13852263E+04 E0= -.13852263E+04  d E =-.138523E+04  mag=    -0.0001
   5 F= -.13852804E+04 E0= -.13852804E+04  d E =-.138528E+04  mag=     0.0000
   6 F= -.13853904E+04 E0= -.13853904E+04  d E =-.138539E+04  mag=     0.0001
   7 F= -.13853934E+04 E0= -.13853934E+04  d E =-.138539E+04  mag=    -0.0003
   8 F= -.13854348E+04 E0= -.13854348E+04  d E =-.138543E+04  mag=     0.0000
   9 F= -.13854291E+04 E0= -.13854291E+04  d E =-.138543E+04  mag=    -0.0001
  10 F= -.13854376E+04 E0= -.13854376E+04  d E =-.138544E+04  mag=     0.0000
  11 F= -.13854406E+04 E0= -.13854406E+04  d E =-.138544E+04  mag=     0.0000
  12 F= -.13854597E+04 E0= -.13854597E+04  d E =-.138546E+04  mag=     0.0000
  13 F= -.13854370E+04 E0= -.13854370E+04  d E =-.138544E+04  mag=     0.0001
  14 F= -.13854717E+04 E0= -.13854717E+04  d E =-.138547E+04  mag=    -0.0000
  15 F= -.13854458E+04 E0= -.13854458E+04  d E =-.138545E+04  mag=     0.0001
  16 F= -.13854739E+04 E0= -.13854739E+04  d E =-.138547E+04  mag=     0.0003
  17 F= -.13854723E+04 E0= -.13854723E+04  d E =-.138547E+04  mag=    -0.0001
  18 F= -.13854802E+04 E0= -.13854802E+04  d E =-.138548E+04  mag=     0.0000
  19 F= -.13854586E+04 E0= -.13854586E+04  d E =-.138546E+04  mag=     0.0000
  20 F= -.13854821E+04 E0= -.13854821E+04  d E =-.138548E+04  mag=     0.0001
  21 F= -.13854758E+04 E0= -.13854758E+04  d E =-.138548E+04  mag=     0.0001
  22 F= -.13854630E+04 E0= -.13854630E+04  d E =-.138546E+04  mag=    -0.0001
  23 F= -.13854671E+04 E0= -.13854671E+04  d E =-.138547E+04  mag=    -0.0002
  24 F= -.13854769E+04 E0= -.13854769E+04  d E =-.138548E+04  mag=     0.0000
  25 F= -.13854622E+04 E0= -.13854622E+04  d E =-.138546E+04  mag=     0.0000
   1 F= -.13854623E+04 E0= -.13854623E+04  d E =-.478997E-35  mag=    -0.0000
   1 F= -.13854827E+04 E0= -.13854827E+04  d E =-.878761E-31  mag=     0.0003

       N       E                     dE             d eps       ncg     rms          rms(c)
...
DAV:  11    -0.138547613624E+04   -0.87433E-02   -0.61709E-02  2520   0.609E-01    0.242E-01
DAV:  12    -0.138548147245E+04   -0.53362E-02   -0.23962E-02  2488   0.348E-01    0.173E-01
DAV:  13    -0.138548279158E+04   -0.13191E-02   -0.79586E-03  2336   0.176E-01    0.149E-01
DAV:  14    -0.138548334186E+04   -0.55027E-03   -0.35262E-03  1600   0.163E-01    0.929E-02
DAV:  15    -0.138548286613E+04    0.47572E-03   -0.33448E-03  1496   0.148E-01    0.581E-02
DAV:  16    -0.138548267368E+04    0.19246E-03   -0.21732E-03  1568   0.110E-01
   1 F= -.13854827E+04 E0= -.13854827E+04  d E =-.878761E-31  mag=     0.0003

  free  energy   TOTEN  =     -1385.48267368 eV
  energy  without entropy=    -1385.48267368  energy(sigma->0) =    -1385.48267368
```

At this charge every ion could keep its nominal one. It started from PET-MAD's structure, slightly shaken. In 28 steps F fell by 2.24 eV, E0 ended at −1385.4827 eV, and the largest force ended at 0.098 eV/Å. The cell's moment is 0.00 μB, against 0.00 without the defect. The relaxation and the second sampling of k took 165 min of wall time on 16 CPU cores.

Its atoms are H 1, O 2 to 81, Al 82 to 97, As 98 to 113 and Xe 114 to 129. These are the relaxed atoms nearest to the defect, and any others that moved far, with the moments that VASP found in their spheres.

| Atom | From the defect (Å) | Offset x, y, z (Å) | Moved (Å) | Moment (μB) |
|---|---|---|---|---|
| H1 (the defect's) | 0.00 | 0.00 0.00 0.00 |  | 0.00 |
| O47 | 1.00 | 0.53 −0.03 −0.84 | 0.22 | 0.00 |
| As107 | 2.34 | 0.70 1.64 −1.51 | 0.13 | 0.00 |
| Al87 | 2.44 | 0.71 −1.76 −1.53 | 0.14 | 0.00 |
| Xe123 | 2.47 | −1.71 −0.13 1.77 | 0.37 | 0.00 |
| O45 | 2.59 | −0.64 2.36 −0.85 | 0.05 | 0.00 |
| O26 | 2.73 | −0.69 −2.50 −0.86 | 0.05 | 0.00 |
| O6 | 3.17 | 2.11 2.21 −0.86 | 0.13 | 0.00 |
| O43 | 3.25 | −2.07 −0.06 −2.51 | 0.03 | 0.81 |
| O65 | 3.34 | 2.17 −2.38 −0.88 | 0.10 | 0.00 |
| O44 | 3.51 | 0.71 1.39 −3.14 | 0.15 | 0.00 |
| Xe115 | 3.55 | 2.94 −0.30 1.97 | 0.68 | 0.00 |
| O32 | 3.66 | 0.72 −1.57 −3.22 | 0.09 | 0.00 |
| Al91 | 4.08 | −2.09 3.18 −1.46 | 0.07 | 0.00 |
| Xe125 | 5.16 | 0.53 1.84 4.79 | 0.43 | 0.00 |
| Xe122 | 6.90 | 3.64 −3.60 4.62 | 0.43 | 0.00 |

VASP's levels round the last filled one were these, in eV.

```
 spin component 1
 k-point     1 :       0.1880    0.1870    0.5000
  band No.  band energies     occupation
    363      -2.5648      1.00000
    364      -2.5554      1.00000
    365      -2.5369      1.00000
    366      -2.5190      1.00000
    367      -2.5021      1.00000
    368      -2.4335      1.00000
    369      -1.3710      0.00000
    370      -1.3286      0.00000
    371      -1.3196      0.00000
    372      -1.2957      0.00000
    373       0.0407      0.00000
    374       0.0491      0.00000
 spin component 2
 k-point     1 :       0.1880    0.1870    0.5000
  band No.  band energies     occupation
    363      -2.5638      1.00000
    364      -2.5555      1.00000
    365      -2.5362      1.00000
    366      -2.5188      1.00000
    367      -2.5019      1.00000
    368      -2.4332      1.00000
    369      -1.2761      0.00000
    370      -1.2635      0.00000
    371      -1.2509      0.00000
    372      -1.2180      0.00000
    373       0.0386      0.00000
    374       0.0467      0.00000
```

The mean potential at the atoms differs from the perfect cell's so that +0.050 eV is added to each, and the perfect cell's highest filled level, −2.853 eV, is taken away. The shares are from VASP's projections on the atoms.

| Spin | Band | Level (eV) | Filling | Atoms spanned | Largest shares |
|---|---|---|---|---|---|
| up | 363 | 0.34 | 1.00 | 4 | Xe116 44%, Xe124 16%, Xe127 13% |
| up | 364 | 0.35 | 1.00 | 5.8 | Xe127 26%, Xe124 24%, Xe116 16% |
| up | 365 | 0.37 | 1.00 | 4.9 | Xe127 30%, Xe124 29%, Xe125 10% |
| up | 366 | 0.38 | 1.00 | 4.2 | Xe116 34%, Xe124 33%, Xe114 9% |
| up | 367 | 0.40 | 1.00 | 4.2 | Xe124 35%, Xe116 30%, Xe122 14% |
| up | 368 | 0.47 | 1.00 | 2.1 | Xe124 67%, Xe122 12%, Xe125 10% |
| up | 369 | 1.53 | 0.00 | 2.2 | O61 50%, O63 47% |
| up | 370 | 1.57 | 0.00 | 2.6 | O61 44%, O63 42%, O21 5% |
| up | 371 | 1.58 | 0.00 | 2.1 | O21 50%, O23 47% |
| up | 372 | 1.61 | 0.00 | 2.6 | O21 44%, O23 42%, O61 5% |
| down | 363 | 0.34 | 1.00 | 4.1 | Xe116 44%, Xe124 16%, Xe127 13% |
| down | 364 | 0.35 | 1.00 | 5.8 | Xe127 27%, Xe124 24%, Xe116 15% |
| down | 365 | 0.37 | 1.00 | 4.8 | Xe127 31%, Xe124 29%, Xe125 10% |
| down | 366 | 0.38 | 1.00 | 4 | Xe116 35%, Xe124 33%, Xe114 9% |
| down | 367 | 0.40 | 1.00 | 4.1 | Xe124 36%, Xe116 29%, Xe122 15% |
| down | 368 | 0.47 | 1.00 | 2.1 | Xe124 67%, Xe122 12%, Xe125 10% |
| down | 369 | 1.63 | 0.00 | 3 | O81 41%, O43 39%, O41 9% |
| down | 370 | 1.64 | 0.00 | 2.2 | O81 48%, O43 46% |
| down | 371 | 1.65 | 0.00 | 3.2 | O41 39%, O3 37%, O81 11% |
| down | 372 | 1.68 | 0.00 | 2.1 | O41 49%, O3 48% |

VASP's potentials at the atoms were these, in eV.

```
       1 -44.8561       2 -79.7178       3 -84.4222       4 -80.9513       5 -80.9785
       6 -81.7693       7 -80.9183       8 -79.5930       9 -79.5928      10 -79.5740
      11 -83.1453      12 -80.9772      13 -83.1419      14 -79.7350      15 -79.6673
      16 -79.6631      17 -79.6563      18 -80.7568      19 -80.8103      20 -80.7366
      21 -84.4992      22 -79.7192      23 -84.4915      24 -81.0447      25 -80.9913
      26 -81.2145      27 -81.0507      28 -79.5821      29 -79.5789      30 -79.5798
      31 -83.1422      32 -81.1854      33 -83.1450      34 -79.7352      35 -79.6677
      36 -79.6649      37 -79.6578      38 -80.6822      39 -80.8042      40 -80.6814
      41 -84.4308      42 -79.7127      43 -84.4581      44 -81.8454      45 -81.8061
      46 -80.9939      47 -83.6561      48 -79.5982      49 -79.5914      50 -79.5837
      51 -83.1483      52 -80.9914      53 -83.1458      54 -79.7366      55 -79.6655
      56 -79.6663      57 -79.6558      58 -80.8171      59 -80.7568      60 -80.7402
      61 -84.5352      62 -79.7126      63 -84.5254      64 -81.0006      65 -81.1491
      66 -80.9715      67 -81.0141      68 -79.5845      69 -79.5864      70 -79.5827
      71 -83.1461      72 -80.8528      73 -83.1478      74 -79.7389      75 -79.6566
      76 -79.6612      77 -79.6556      78 -80.8081      79 -80.6779      80 -80.8467
      81 -84.4670      82 -82.6428      83 -84.2092      84 -83.7898      85 -82.7050
      86 -82.6446      87 -84.6683      88 -83.8178      89 -82.7044      90 -82.6512
      91 -84.1894      92 -84.0699      93 -82.7035      94 -82.6431      95 -83.9126
      96 -83.8054      97 -82.7045      98 -61.5562      99 -62.8864     100 -62.7501
     101 -61.6199     102 -61.5544     103 -63.0079     104 -62.8364     105 -61.6191
     106 -61.5583     107 -64.0176     108 -62.7579     109 -61.6187     110 -61.5539
     111 -62.9614     112 -62.6527     113 -61.6183     114   3.6707     115   3.0344
     116   4.1085     117   3.6217     118   3.2410     119   4.0803     120   3.7261
     121   3.7340     122   3.7413     123   2.2773     124   4.1102     125   3.6624
     126   3.1702     127   4.0857     128   3.7206     129   3.7264
```

The point-charge model gives +0.282 eV for the images. Beyond 5.54 Å the 91 far atoms' potentials differ from the model's by +0.021 V, with a scatter of 0.285 V. So E_corr = 0.282 − (+1)(0.021) = +0.261 eV.

E_defect − E_perfect = −1385.4827 − (−1383.3709) = −2.112 eV.

With the second sampling of k the same atoms gave this.

```
   1 F= -.13854981E+04 E0= -.13854981E+04  d E =-.168673E-43  mag=    -0.0000
```

There the difference is −1385.4981 − (−1383.3874) = −2.111 eV. The error bar is √(0.001² + 0.285² + 0.006²), which is rounded to 0.29 eV.

Against the pure elements, with E_F = 0, E_f = −2.112 + (0.261) − (−3.410) + (+1)(−2.857) = −1.30 ± 0.29 eV. It becomes −1.30 − (−1.63) = 0.33 eV when As-rich and −1.30 − (−1.63) = 0.33 eV when As-poor.

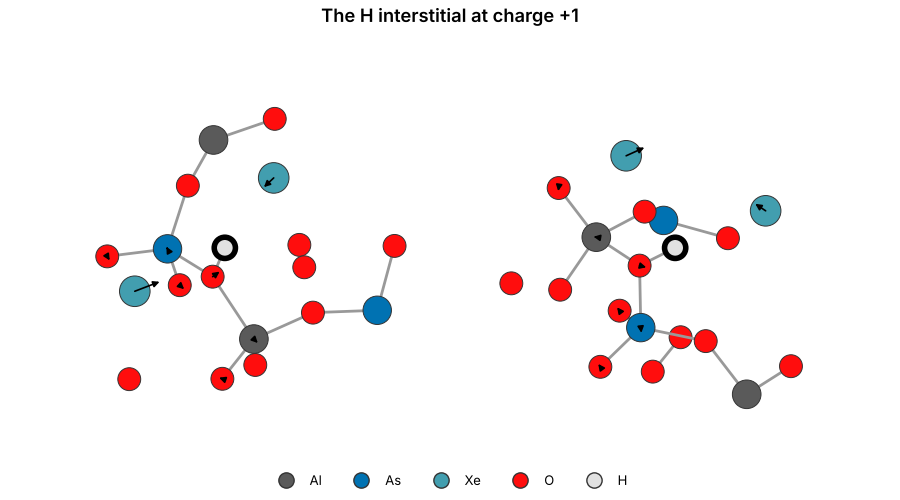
The relaxed atoms within 4.3 Å of the H interstitial at charge +1, in two views. The defect's own atom has a thick black ring. An arrow starts at an atom's new place and shows the move that brought it there, at true scale, where that is over 0.1 Å.

### All the dopants' energies

| Dopant | Charge | As-rich (eV) | As-poor (eV) | Error bar (eV) |
|---|---|---|---|---|
| Ge-on-Al substitute | +1 | 0.48 | 0.80 | 0.27 |
| Si-on-As substitute | 0 | 2.14 | 1.82 | 0.01 |
| Si-on-As substitute | −1 | 3.02 | 2.70 | 0.32 |
| N-on-O substitute | 0 | 1.07 | 1.07 | 0.01 |
| F-on-O substitute | +1 | 1.38 | 1.48 | 0.35 |
| F-on-O substitute | 0 | 1.90 | 2.01 | 0.01 |
| Mo-on-As substitute | +1 | 0.59 | 0.27 | 0.29 |
| Ga-on-Xe substitute | +1 | 4.04 | 4.04 | 0.30 |
| H interstitial | +1 | 0.33 | 0.33 | 0.29 |

These are for a Fermi level at the valence band's top. A value that stays negative at the crystal's own Fermi level means that the dopant would alloy with it, or form a compound that wasn't counted.

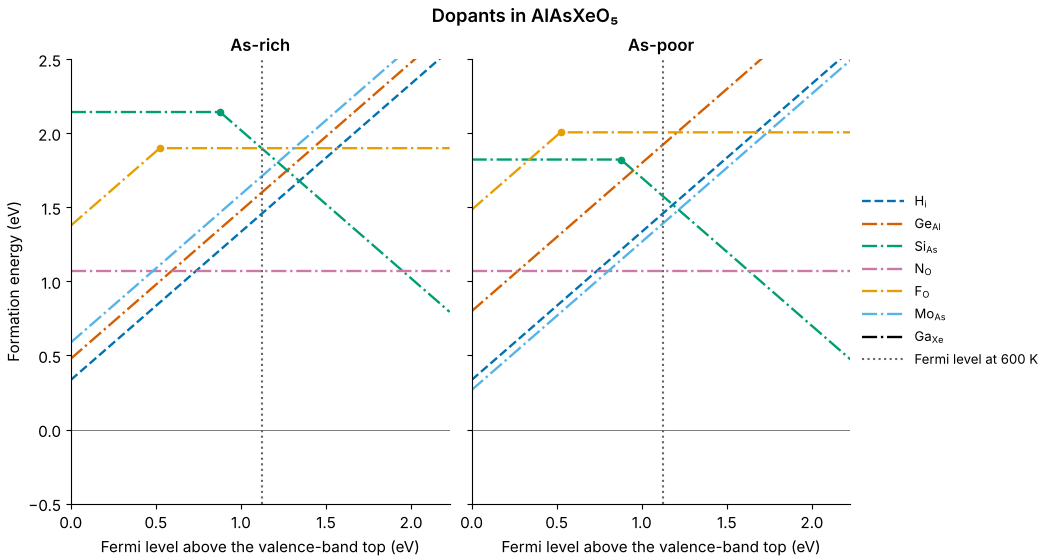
Each dopant's formation energy against the Fermi level, in the lowest of the charge states that gave an energy, under As-rich and As-poor conditions. A line's slope is the charge, and a dot is a transition level. Each dopant is as rich as its element and the binaries that were calculated allow, and its subscript is the site that it takes, or i between the sites. The dotted line is the Fermi level at which the undoped crystal is neutral at 600 K. Lines above 2.5 eV or below −0.5 eV are cut off.

| Dopant | Transition levels (eV above the valence band's top) |
|---|---|
| Ge-on-Al substitute | only +1 is known (no energy for charge 0) |
| Si-on-As substitute | (0/−1) at 0.88 ± 0.32; at 0 the hole is mainly on a host O |
| N-on-O substitute | only 0 is known (no energy for charge −1 and +1) |
| F-on-O substitute | (+1/0) at 0.52 ± 0.35 (no energy for charge −1) |
| Mo-on-As substitute | only +1 is known (no energy for charge 0) |
| Ga-on-Xe substitute | only +1 is known (no energy for charge 0) |
| H interstitial | only +1 is known (no energy for charge 0 and −1) |

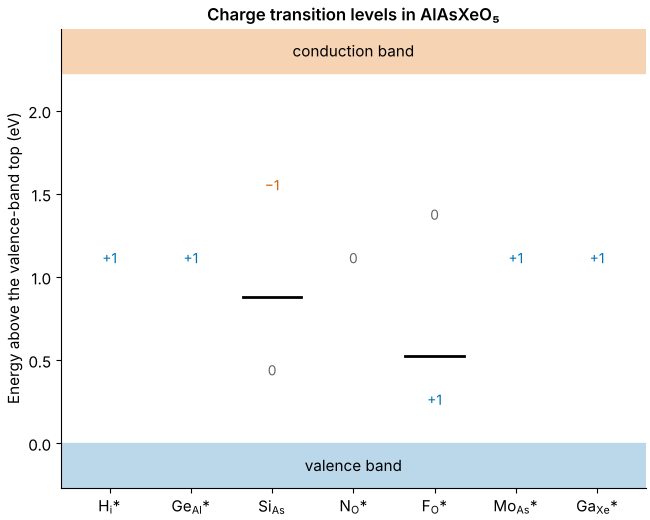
Each dopant's transition levels in the gap, as black bars, with the charge that it takes for a Fermi level between them. Only some charges were tried, so a level can be missing, most of all for a dear defect. One without a bar keeps one of those charges across the gap, and a range too narrow for a label has none. A star marks one for which some charge gave no energy, so that its levels may be incomplete or misplaced.

### What doping would give

For each dopant the neutrality of the crystal was solved again, with 1.0×10¹⁸ of its atoms per cm³ put in whether or not they would dissolve. The native defects reach equilibrium with them at 600 K, and all are then frozen and cooled to 300 K. Where native defects are cheap they take up a dopant's charge, and the carriers stay near the undoped crystal's, which has 1.0×10³ holes and 1.0×10³ electrons per cm³ when As-rich and 1.0×10³ holes and 1.0×10³ electrons per cm³ when As-poor.

| Dopant | Condition | Fermi level at 600 K (eV) | Commonest native defect (cm⁻³) | Fermi level at 300 K (eV) | Free holes (cm⁻³) | Free electrons (cm⁻³) | Self-trapped carriers (cm⁻³) | The sought free carrier, middle 68% of 150 draws from the error bars |
|---|---|---|---|---|---|---|---|---|
| Ge-on-Al substitute | As-rich | 1.74 | Xe interstitial, 1.1×10²⁰ | 2.01 | under 1 | 1.0×10¹⁸ | not calculated | electrons, 1.0×10¹⁸ |
| Ge-on-Al substitute | As-poor | 1.74 | Xe interstitial, 1.1×10²⁰ | 2.01 | under 1 | 1.0×10¹⁸ | not calculated | electrons, 1.0×10¹⁸ |
| Si-on-As substitute | As-rich | 0.69 | Xe interstitial, 1.1×10²⁰ | 0.55 | 3.5×10¹² | under 1 | not calculated | holes, 2.7×10⁹ to 1.7×10¹⁵ |
| Si-on-As substitute | As-poor | 0.69 | Xe interstitial, 1.1×10²⁰ | 0.55 | 3.5×10¹² | under 1 | not calculated | holes, 2.7×10⁹ to 1.7×10¹⁵ |
| N-on-O substitute | As-rich | 1.13 | Xe interstitial, 1.1×10²⁰ | 1.12 | 1.0×10³ | 1.0×10³ | not calculated | holes, 1.0×10³ |
| N-on-O substitute | As-poor | 1.13 | Xe interstitial, 1.1×10²⁰ | 1.12 | 1.0×10³ | 1.0×10³ | not calculated | holes, 1.0×10³ |
| F-on-O substitute | As-rich | 1.15 | Xe interstitial, 1.1×10²⁰ | 1.27 | 3.4×10⁰ | 3.1×10⁵ | not calculated | electrons, 1.0×10³ to 3.0×10⁸ |
| F-on-O substitute | As-poor | 1.15 | Xe interstitial, 1.1×10²⁰ | 1.27 | 3.4×10⁰ | 3.1×10⁵ | not calculated | electrons, 1.0×10³ to 3.0×10⁸ |
| Mo-on-As substitute | As-rich | 1.74 | Xe interstitial, 1.1×10²⁰ | 2.01 | under 1 | 1.0×10¹⁸ | not calculated | electrons, 1.0×10¹⁸ |
| Mo-on-As substitute | As-poor | 1.74 | Xe interstitial, 1.1×10²⁰ | 2.01 | under 1 | 1.0×10¹⁸ | not calculated | electrons, 1.0×10¹⁸ |
| Ga-on-Xe substitute | As-rich | 1.74 | Xe interstitial, 1.1×10²⁰ | 2.01 | under 1 | 1.0×10¹⁸ | not calculated | electrons, 1.0×10¹⁸ |
| Ga-on-Xe substitute | As-poor | 1.74 | Xe interstitial, 1.1×10²⁰ | 2.01 | under 1 | 1.0×10¹⁸ | not calculated | electrons, 1.0×10¹⁸ |
| H interstitial | As-rich | 1.74 | Xe interstitial, 1.1×10²⁰ | 2.01 | under 1 | 1.0×10¹⁸ | not calculated | electrons, 1.0×10¹⁸ |
| H interstitial | As-poor | 1.74 | Xe interstitial, 1.1×10²⁰ | 2.01 | under 1 | 1.0×10¹⁸ | not calculated | electrons, 1.0×10¹⁸ |

### Limits

Each dopant was tried on one site, from one start for each charge, and all of hydrogen's charges started from its neutral structure. One that would rather sit elsewhere, or pair with a native defect, could compensate itself, and that wasn't tested. The error bars leave out the cell's size and the functional. The levels and the carriers lack the Ge-on-Al substitute at 0, N-on-O substitute at −1, Mo-on-As substitute at 0, Ga-on-Xe substitute at 0, H interstitial at 0, H interstitial at −1, N-on-O substitute at +1 and F-on-O substitute at −1, for which no run reached a usable energy. A missing state could change that dopant's free carriers either way.
